# Simulated properties of Cs16ScGaFeCoH28, polymorph F2 (part 3 of 6)

The nominal charges in Cs16ScGaFeCoH28 are Cs +1, Sc +3, Ga +3, Fe +3, Co +3 and H -1. A structure search gave the polymorphs and their orderings their names. “The learned potential” is the interatomic potential of that search. PET-MAD and PET-OMat are open learned potentials, and are named wherever they're used. Our DFT code, like VASP, is a plane-wave DFT code. These logs supplement a report on the compound, whose other calculations supply the inputs that aren't derived here.

F2-1, one ordering of polymorph F2, as relaxed in r²SCAN+rVV10 with no U, in fractional coordinates:
P1; a 9.902, b 11.521, c 11.872, α 62.3, β 77.8, γ 70.4
Cs 0.235 0.504 0.337
Cs 0.334 0.318 0.098
Cs 0.183 0.718 0.901
Cs 0.305 0.086 0.657
Cs 0.629 0.637 0.860
Cs 0.827 0.430 0.654
Cs 0.912 0.846 0.329
Cs 0.722 0.235 0.152
Cs 0.186 0.026 0.321
Cs 0.357 0.855 0.091
Cs 0.210 0.566 0.660
Cs 0.591 0.150 0.886
Cs 0.853 0.927 0.659
Cs 0.524 0.744 0.471
Cs 0.903 0.347 0.331
Cs 0.793 0.751 0.084
Sc 0.079 0.237 0.931
Ga 0.564 0.332 0.515
Fe 0.981 0.027 0.983
Co 0.978 0.448 0.988
H 0.051 0.867 0.060
H 0.040 0.490 0.067
H 0.533 0.981 0.199
H 0.580 0.482 0.440
H 0.232 0.855 0.619
H 0.131 0.051 0.902
H 0.409 0.562 0.091
H 0.560 0.276 0.416
H 0.575 0.914 0.850
H 0.901 0.187 0.910
H 0.906 0.413 0.907
H 0.831 0.010 0.055
H 0.876 0.079 0.384
H 0.771 0.732 0.595
H 0.017 0.295 0.089
H 0.029 0.066 0.080
H 0.422 0.329 0.606
H 0.246 0.738 0.375
H 0.121 0.313 0.743
H 0.125 0.416 0.916
H 0.277 0.158 0.983
H 0.497 0.470 0.796
H 0.701 0.239 0.598
H 0.944 0.599 0.891
H 0.935 0.983 0.890
H 0.833 0.482 0.060
H 0.884 0.587 0.365
H 0.216 0.237 0.383
Cs has 5 to 9 H at 2.82–3.58 Å (uncounted ones from 3.44); Sc has 8 H at 1.96–2.20 Å; Ga has 4 H at 1.58–1.59 Å; Fe has 6 H at 1.57–1.62 Å; Co has 6 H at 1.53–1.57 Å.
By those neighbours, the Cs polyhedra share corners, edges and faces with one another and form a three-dimensional network; no two Sc share an anion; no two Ga share an anion; no two Fe share an anion; no two Co share an anion. All the bonds between cations and anions together form a three-dimensional network.

F2-2, an ordering of polymorph F2, as relaxed in r²SCAN+rVV10 with no U, in fractional coordinates:
P1; a 9.871, b 11.500, c 11.843, α 62.3, β 77.7, γ 70.7
Cs 0.237 0.503 0.339
Cs 0.333 0.325 0.092
Cs 0.176 0.728 0.900
Cs 0.305 0.086 0.657
Cs 0.625 0.636 0.861
Cs 0.825 0.431 0.655
Cs 0.923 0.841 0.332
Cs 0.721 0.225 0.158
Cs 0.190 0.027 0.320
Cs 0.353 0.858 0.089
Cs 0.219 0.564 0.661
Cs 0.595 0.148 0.888
Cs 0.851 0.926 0.661
Cs 0.528 0.748 0.466
Cs 0.906 0.345 0.334
Cs 0.791 0.753 0.086
Sc 0.076 0.235 0.928
Ga 0.566 0.330 0.517
Fe 0.971 0.451 0.987
Co 0.979 0.029 0.982
H 0.046 0.875 0.060
H 0.034 0.498 0.066
H 0.532 0.986 0.195
H 0.583 0.482 0.446
H 0.238 0.854 0.618
H 0.124 0.050 0.901
H 0.400 0.571 0.088
H 0.562 0.280 0.414
H 0.573 0.914 0.850
H 0.899 0.182 0.908
H 0.904 0.405 0.905
H 0.839 0.006 0.061
H 0.880 0.076 0.386
H 0.768 0.733 0.596
H 0.014 0.290 0.088
H 0.024 0.060 0.083
H 0.423 0.325 0.608
H 0.252 0.737 0.374
H 0.121 0.313 0.741
H 0.122 0.413 0.913
H 0.274 0.160 0.981
H 0.500 0.465 0.800
H 0.702 0.236 0.599
H 0.947 0.607 0.887
H 0.934 0.992 0.888
H 0.825 0.481 0.069
H 0.884 0.587 0.365
H 0.222 0.237 0.380
Cs has 5 to 9 H at 2.81–3.56 Å (uncounted ones from 3.45); Sc has 8 H at 1.96–2.18 Å; Ga has 4 H at 1.58–1.59 Å; Fe has 6 H at 1.58–1.63 Å; Co has 6 H at 1.52–1.57 Å.
By those neighbours, the Cs polyhedra share corners, edges and faces with one another and form a three-dimensional network; no two Sc share an anion; no two Ga share an anion; no two Fe share an anion; no two Co share an anion. All the bonds between cations and anions together form a three-dimensional network.

A calculation below may use another cell or other axes, or relax the structure again.

## Thermal expansion and heat capacity of polymorph F2

The phonons here are calculated in the learned interatomic potential that was used for the structure search.

A harmonic crystal doesn't expand. A real one does because its frequencies change with strain, so that straining it can lower the phonons' free energy at the cost of some elastic energy. Two routes are taken. The first expands to first order about the static structure, which gives every direction. The second finds the least of the free energy over several volumes, which also gives the bulk modulus against temperature, but it keeps the static shape of the cell at each volume. Neither includes the change of frequency that the phonons' own amplitudes bring.

Polymorph F2 is an ensemble of orderings, and the values are those of ordering F2-2 (P1, 48 atoms) alone. It stands for 36% of the weight at 300 K, which is its own and that of any other orderings that weren't calculated and are assigned to it. It is periodic, so disorder among the sites isn't included.

### Ordering F2-2

The ordering (P1, 48 atoms) was taken from DFT and relaxed again in the learned potential, since phonons need a structure at rest in the forces that are used. Its volume went from 23.346 to 23.289 Å³ per atom, a change of −0.2%, and the furthest that an atom moved within the cell was 0.093 Å. The conventional cell is then a = 9.867, b = 11.488 and c = 11.811 Å, with α = 62.2°, β = 77.8° and γ = 71.1°.

The force constants come from moving each of the 48 atoms of the primitive cell by ±0.02 Å along three axes, in a supercell of 1920 atoms whose shortest repeat is 36.1 Å. On a mesh of 8×8×6 wave vectors, which avoids Γ, the frequencies reach 55.62 THz and average 15.51 THz. The lowest is 0.07 THz, so none is imaginary.

The mesh's modes are spread as follows, per atom of the crystal. Each mode is divided among the elements by their shares of its kinetic energy.

| Frequency (THz) | All | H | Sc | Fe | Co | Ga | Cs |
| --- | --- | --- | --- | --- | --- | --- | --- |
| 0.00 to 1.85 | 0.7577 | 0.0050 | 0.0040 | 0.0051 | 0.0053 | 0.0171 | 0.7212 |
| 1.85 to 3.71 | 0.3881 | 0.0091 | 0.0125 | 0.0218 | 0.0317 | 0.0411 | 0.2719 |
| 3.71 to 5.56 | 0.0833 | 0.0247 | 0.0174 | 0.0233 | 0.0131 | 0.0009 | 0.0040 |
| 5.56 to 7.42 | 0.0208 | 0.0015 | 0.0099 | 0.0054 | 0.0039 | 0.0000 | 0.0001 |
| 7.42 to 9.27 | 0.0837 | 0.0630 | 0.0141 | 0.0022 | 0.0035 | 0.0003 | 0.0005 |
| 9.27 to 11.13 | 0.1019 | 0.1004 | 0.0006 | 0.0002 | 0.0002 | 0.0000 | 0.0005 |
| 11.13 to 12.98 | 0.0853 | 0.0841 | 0.0005 | 0.0003 | 0.0002 | 0.0000 | 0.0003 |
| 12.98 to 14.83 | 0.0902 | 0.0893 | 0.0004 | 0.0001 | 0.0001 | 0.0000 | 0.0003 |
| 14.83 to 16.69 | 0.1616 | 0.1597 | 0.0009 | 0.0002 | 0.0005 | 0.0000 | 0.0003 |
| 16.69 to 18.54 | 0.1164 | 0.1155 | 0.0003 | 0.0003 | 0.0001 | 0.0001 | 0.0002 |
| 18.54 to 20.40 | 0.1634 | 0.1625 | 0.0002 | 0.0002 | 0.0001 | 0.0001 | 0.0003 |
| 20.40 to 22.25 | 0.1472 | 0.1455 | 0.0003 | 0.0004 | 0.0002 | 0.0007 | 0.0002 |
| 22.25 to 24.10 | 0.1545 | 0.1517 | 0.0001 | 0.0004 | 0.0010 | 0.0012 | 0.0001 |
| 24.10 to 25.96 | 0.1250 | 0.1244 | 0.0000 | 0.0002 | 0.0002 | 0.0001 | 0.0000 |
| 25.96 to 27.81 | 0.0741 | 0.0736 | 0.0001 | 0.0001 | 0.0003 | 0.0000 | 0.0000 |
| 27.81 to 29.67 | 0.0301 | 0.0299 | 0.0001 | 0.0000 | 0.0000 | 0.0000 | 0.0000 |
| 29.67 to 31.52 | 0.0208 | 0.0204 | 0.0003 | 0.0000 | 0.0001 | 0.0000 | 0.0000 |
| 31.52 to 33.38 | 0.0208 | 0.0205 | 0.0003 | 0.0001 | 0.0000 | 0.0000 | 0.0000 |
| 33.38 to 35.23 | 0.0208 | 0.0204 | 0.0004 | 0.0000 | 0.0000 | 0.0000 | 0.0000 |
| 37.08 to 38.94 | 0.0208 | 0.0206 | 0.0002 | 0.0000 | 0.0000 | 0.0000 | 0.0000 |
| 42.65 to 44.50 | 0.0203 | 0.0196 | 0.0000 | 0.0005 | 0.0002 | 0.0000 | 0.0000 |
| 44.50 to 46.36 | 0.0422 | 0.0408 | 0.0000 | 0.0008 | 0.0006 | 0.0000 | 0.0000 |
| 46.36 to 48.21 | 0.0417 | 0.0403 | 0.0000 | 0.0008 | 0.0006 | 0.0000 | 0.0000 |
| 48.21 to 50.06 | 0.0417 | 0.0410 | 0.0000 | 0.0000 | 0.0006 | 0.0000 | 0.0000 |
| 50.06 to 51.92 | 0.0417 | 0.0416 | 0.0000 | 0.0000 | 0.0000 | 0.0000 | 0.0000 |
| 51.92 to 53.77 | 0.0672 | 0.0668 | 0.0000 | 0.0000 | 0.0000 | 0.0003 | 0.0000 |
| 53.77 to 55.63 | 0.0787 | 0.0781 | 0.0000 | 0.0000 | 0.0001 | 0.0005 | 0.0000 |

#### Heat capacity and entropy

With x = hν/kT, a mode adds k·x²eˣ/(eˣ − 1)² to the heat capacity, k[x/(eˣ − 1) − ln(1 − e⁻ˣ)] to the entropy, and hν/2 + kT ln(1 − e⁻ˣ) to the free energy. These are averaged over the mesh, and given per atom. The mean square frequency is 481.56 THz², which corresponds to a Debye temperature of (h/k)·√(5⟨ν²⟩/3) = 1360 K.

| T (K) | Free energy (meV) | Energy (meV) | Entropy (k) | Cv (k) | Cv (J/(g K)) |
| --- | --- | --- | --- | --- | --- |
| 0 | 96.24 | 96.24 | 0.0000 | 0.0000 | 0.0000 |
| 30 | 95.81 | 97.01 | 0.4667 | 0.6852 | 0.1147 |
| 40 | 95.31 | 97.67 | 0.6869 | 0.8410 | 0.1408 |
| 50 | 94.63 | 98.45 | 0.8863 | 0.9439 | 0.1580 |
| 75 | 92.25 | 100.66 | 1.3015 | 1.1000 | 0.1841 |
| 100 | 89.08 | 103.15 | 1.6333 | 1.2084 | 0.2023 |
| 125 | 85.25 | 105.87 | 1.9137 | 1.3084 | 0.2190 |
| 150 | 80.86 | 108.79 | 2.1611 | 1.4087 | 0.2358 |
| 200 | 70.59 | 115.29 | 2.5938 | 1.6080 | 0.2692 |
| 250 | 58.58 | 122.62 | 2.9727 | 1.7910 | 0.2998 |
| 300 | 45.03 | 130.69 | 3.3136 | 1.9490 | 0.3263 |
| 350 | 30.07 | 139.38 | 3.6244 | 2.0825 | 0.3486 |
| 400 | 13.83 | 148.61 | 3.9100 | 2.1949 | 0.3674 |
| 450 | −3.59 | 158.27 | 4.1742 | 2.2901 | 0.3833 |
| 500 | −22.11 | 168.32 | 4.4198 | 2.3711 | 0.3969 |
| 600 | −62.16 | 189.34 | 4.8641 | 2.5002 | 0.4185 |
| 700 | −105.80 | 211.32 | 5.2571 | 2.5965 | 0.4346 |
| 800 | −152.64 | 234.02 | 5.6088 | 2.6694 | 0.4468 |
| 900 | −202.37 | 257.27 | 5.9266 | 2.7253 | 0.4562 |
| 1000 | −254.70 | 280.96 | 6.2161 | 2.7689 | 0.4635 |

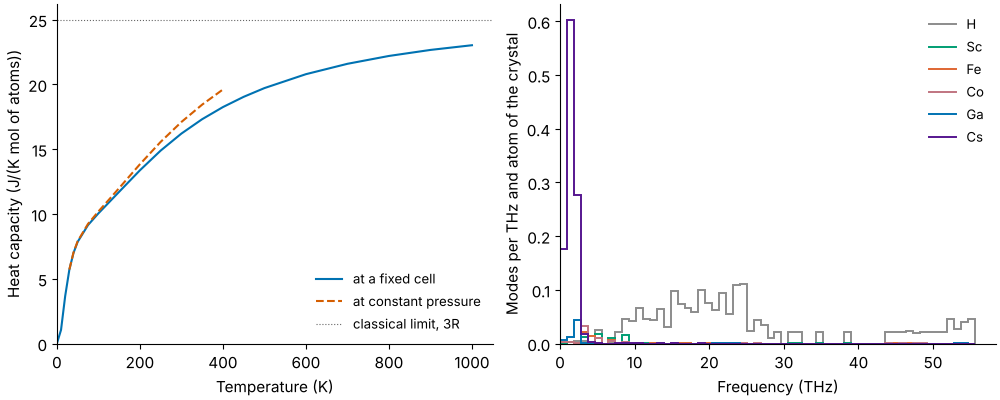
The lattice's heat capacity in ordering F2-2 (left), and the density of the phonons from which it comes, divided among the elements by their shares of each mode's kinetic energy (right). The curve at constant pressure ends before the strain from warming passes 1.7% in the mean or 3% in one direction.

#### Stiffness

The cell was strained by ±0.6% in each of the six Voigt directions, with shears as engineering strains, and its atoms were relaxed each time. x, y and z are the Cartesian axes in which the conventional cell's unit vectors are a = (1.000, −0.003, 0.001), b = (0.326, 0.945, 0.000), c = (0.211, 0.420, 0.883). Stresses are in GPa, and positive in tension.

| Strain | xx | yy | zz | yz | xz | xy | Energy (meV/atom) | Largest shift (Å) |
| --- | --- | --- | --- | --- | --- | --- | --- | --- |
| +xx | 0.095 | 0.033 | 0.053 | −0.009 | −0.005 | 0.007 | 0.041 | 0.056 |
| −xx | −0.098 | −0.036 | −0.056 | 0.010 | 0.005 | −0.006 | 0.043 | 0.059 |
| +yy | 0.034 | 0.136 | 0.035 | 0.004 | −0.004 | 0.023 | 0.059 | 0.027 |
| −yy | −0.035 | −0.142 | −0.036 | −0.004 | 0.005 | −0.026 | 0.062 | 0.028 |
| +zz | 0.052 | 0.034 | 0.114 | 0.001 | −0.003 | −0.006 | 0.049 | 0.030 |
| −zz | −0.057 | −0.036 | −0.118 | 0.000 | 0.003 | 0.007 | 0.050 | 0.025 |
| +yz | −0.010 | 0.004 | 0.000 | 0.039 | 0.005 | −0.001 | 0.016 | 0.019 |
| −yz | 0.009 | −0.004 | −0.001 | −0.039 | −0.005 | 0.001 | 0.016 | 0.021 |
| +xz | −0.005 | −0.005 | −0.003 | 0.005 | 0.025 | −0.003 | 0.010 | 0.018 |
| −xz | 0.006 | 0.004 | 0.003 | −0.005 | −0.025 | 0.003 | 0.010 | 0.018 |
| +xy | 0.006 | 0.024 | −0.007 | −0.001 | −0.003 | 0.028 | 0.012 | 0.021 |
| −xy | −0.006 | −0.024 | 0.007 | 0.001 | 0.003 | −0.029 | 0.012 | 0.020 |

Each column of the stiffness is the difference between two such stresses over 0.012. So C₁₁ = (0.095 − (−0.098))/0.012 = 16.0 GPa. Making the matrix symmetric and giving it the relaxed structure's symmetry changes no entry by more than 0.1 GPa.

| C (GPa) | xx | yy | zz | yz | xz | xy |
| --- | --- | --- | --- | --- | --- | --- |
| xx | 16.0 | 5.8 | 9.1 | −1.6 | −0.9 | 1.1 |
| yy | 5.8 | 23.2 | 5.9 | 0.7 | −0.8 | 4.1 |
| zz | 9.1 | 5.9 | 19.3 | 0.1 | −0.5 | −1.1 |
| yz | −1.6 | 0.7 | 0.1 | 6.5 | 0.8 | −0.2 |
| xz | −0.9 | −0.8 | −0.5 | 0.8 | 4.2 | −0.5 |
| xy | 1.1 | 4.1 | −1.1 | −0.2 | −0.5 | 4.7 |

Its least eigenvalue is 3.3 GPa, so it resists every strain. Its inverse is the compliance S, and one over the sum of S's upper left nine entries is the static bulk modulus under even pressure, 10.4 GPa.

#### Grüneisen parameters

The force constants were calculated again in each of the twelve strained cells. A mode with eigenvector e and angular frequency ω then has γᵢ = −⟨e|∂D/∂εᵢ|e⟩/(2ω²) = −∂ln ω/∂εᵢ, where D is the dynamical matrix, and its volume parameter is the mean of γ along x, y and z. The optical modes at Γ are these. Modes within 0.005 THz share their mean. No separate long-range electric term is added to the phonons, so the splitting of longitudinal from transverse optical modes is missing at Γ and rough near it.

| Mode | THz | Mostly | γ xx | γ yy | γ zz | γ volume |
| --- | --- | --- | --- | --- | --- | --- |
| 4 | 0.50 | Cs 97% | 5.37 | 0.86 | 7.21 | 4.48 |
| 5 | 0.66 | Cs 94% | −0.51 | 0.67 | 0.90 | 0.35 |
| 6 | 0.71 | Cs 94% | 3.93 | −0.01 | 4.05 | 2.65 |
| 7 | 0.83 | Cs 89% | 2.03 | −2.37 | 2.64 | 0.77 |
| 8 | 0.87 | Cs 94% | 1.50 | 1.23 | 2.37 | 1.70 |
| 9 | 0.96 | Cs 92% | 1.40 | 0.74 | 2.95 | 1.70 |
| 10 | 0.99 | Cs 97% | 0.37 | 0.76 | 1.42 | 0.85 |
| 11 | 1.02 | Cs 98% | 0.75 | 0.43 | 1.90 | 1.03 |
| 12 | 1.07 | Cs 99% | 1.35 | 2.47 | 1.33 | 1.72 |
| 13 | 1.09 | Cs 97% | 1.71 | 2.32 | 1.23 | 1.75 |
| 14 | 1.13 | Cs 92% | 1.80 | 0.26 | 0.90 | 0.98 |
| 15 | 1.19 | Cs 95% | 1.11 | 1.81 | 0.86 | 1.26 |
| 16 | 1.22 | Cs 95% | 1.24 | 1.31 | 1.25 | 1.26 |
| 17 | 1.25 | Cs 98% | 1.31 | 1.30 | 1.17 | 1.26 |
| 18 | 1.27 | Cs 98% | 0.48 | 1.81 | 1.22 | 1.17 |
| 19 | 1.29 | Cs 98% | 0.92 | 1.08 | 0.81 | 0.93 |
| 20 | 1.32 | Cs 97% | 1.14 | 0.99 | 2.14 | 1.42 |
| 21 | 1.35 | Cs 96% | 1.25 | 1.15 | 1.32 | 1.24 |
| 22 | 1.37 | Cs 97% | 1.36 | 0.85 | 1.82 | 1.34 |
| 23 | 1.41 | Cs 87% | 1.16 | 0.90 | 1.60 | 1.22 |
| 24 | 1.44 | Cs 96% | 1.46 | 1.14 | 1.08 | 1.22 |
| 25 | 1.47 | Cs 96% | 1.40 | 1.79 | 0.82 | 1.34 |
| 26 | 1.49 | Cs 98% | 1.48 | 0.75 | 1.09 | 1.11 |
| 27 | 1.51 | Cs 98% | 0.96 | 0.45 | 1.66 | 1.02 |
| 28 | 1.58 | Cs 98% | 1.85 | 1.33 | 0.91 | 1.36 |
| 29 | 1.59 | Cs 95% | 0.48 | 0.21 | 1.18 | 0.62 |
| 30 | 1.65 | Cs 98% | 0.87 | 0.87 | 0.99 | 0.91 |
| 31 | 1.67 | Cs 97% | 1.04 | 0.80 | 1.29 | 1.05 |
| 32 | 1.72 | Cs 98% | 1.54 | 1.20 | 1.42 | 1.39 |
| 33 | 1.75 | Cs 95% | 1.70 | 1.40 | 1.17 | 1.43 |
| 34 | 1.78 | Cs 93% | 1.24 | 0.76 | 1.25 | 1.09 |
| 35 | 1.78 | Cs 95% | 1.13 | 1.38 | 1.37 | 1.29 |
| 36 | 1.85 | Cs 93% | 0.78 | 1.12 | 1.08 | 1.00 |
| 37 | 1.87 | Cs 91% | 1.77 | 0.97 | 1.56 | 1.43 |
| 38 | 1.90 | Cs 93% | 0.82 | 1.25 | 1.31 | 1.13 |
| 39 | 1.92 | Cs 96% | 1.27 | 1.07 | 0.73 | 1.02 |
| 40 | 1.94 | Cs 82% | 1.46 | 0.98 | 1.26 | 1.23 |
| 41 | 1.98 | Cs 95% | 1.38 | 0.77 | 1.59 | 1.25 |
| 42 | 2.00 | Cs 97% | 1.13 | 1.37 | 1.25 | 1.25 |
| 43 | 2.04 | Cs 95% | 1.11 | 1.00 | 1.14 | 1.08 |
| 44 | 2.09 | Cs 92% | 1.67 | 1.37 | 1.22 | 1.42 |
| 45 | 2.14 | Cs 90% | 1.56 | 1.16 | 1.37 | 1.36 |
| 46 | 2.21 | Cs 55% | 1.43 | 1.48 | 0.28 | 1.06 |
| 47 | 2.25 | Cs 74% | 2.34 | 1.30 | 1.92 | 1.86 |
| 48 | 2.32 | Cs 90% | 1.69 | 1.21 | 0.87 | 1.26 |
| 49 | 2.41 | Cs 93% | 1.00 | 2.38 | 0.78 | 1.39 |
| 50 | 2.45 | Cs 79% | 2.13 | 1.87 | 1.06 | 1.69 |
| 51 | 2.60 | Ga 54% | 2.46 | 1.97 | 1.46 | 1.96 |
| 52 | 2.83 | Cs 38% | 1.46 | 2.60 | 0.23 | 1.43 |
| 53 | 3.32 | Fe 31% | 2.45 | 0.33 | 1.52 | 1.43 |
| 54 | 3.42 | Co 52% | 1.99 | −0.16 | 1.01 | 0.95 |
| 55 | 3.64 | Co 53% | 1.08 | 0.91 | 1.84 | 1.28 |
| 56 | 3.90 | Fe 66% | 1.95 | 0.36 | 0.54 | 0.95 |
| 57 | 4.84 | Co 34% | 0.63 | 1.00 | 0.24 | 0.63 |
| 58 | 5.32 | Sc 55% | 0.79 | 0.79 | 0.30 | 0.63 |
| 59 | 5.54 | H 94% | 4.01 | 2.05 | 1.46 | 2.51 |
| 60 | 7.08 | Sc 48% | 0.43 | 0.82 | 0.08 | 0.44 |
| 61 | 7.87 | H 98% | 4.10 | 2.94 | 3.80 | 3.61 |
| 62 | 8.45 | H 92% | 4.38 | 2.70 | 1.34 | 2.81 |
| 63 | 8.64 | H 88% | 2.09 | 0.67 | 2.06 | 1.61 |
| 64 | 8.65 | Sc 57% | 0.77 | 0.48 | 0.59 | 0.62 |
| 65 | 9.33 | H 99% | 3.05 | −0.10 | 1.79 | 1.58 |
| 66 | 9.81 | H 99% | 2.57 | −2.10 | 3.70 | 1.39 |
| 67 | 10.43 | H 99% | 1.59 | −1.02 | 3.04 | 1.20 |
| 68 | 10.74 | H 98% | 2.84 | 0.65 | 1.44 | 1.64 |
| 69 | 10.85 | H 99% | 2.14 | 0.25 | 0.54 | 0.98 |
| 70 | 11.29 | H 98% | 1.43 | 0.50 | 0.80 | 0.91 |
| 71 | 11.74 | H 98% | 2.59 | 0.22 | 1.47 | 1.43 |
| 72 | 12.35 | H 99% | −0.35 | 0.23 | 0.95 | 0.28 |
| 73 | 12.52 | H 99% | 3.91 | 0.94 | 1.13 | 1.99 |
| 74 | 13.18 | H 99% | 0.60 | 0.73 | 1.65 | 0.99 |
| 75 | 13.50 | H 99% | 0.35 | 0.11 | 1.69 | 0.72 |
| 76 | 13.81 | H 99% | 1.92 | 0.73 | 1.27 | 1.31 |
| 77 | 14.55 | H 100% | 1.00 | 0.34 | 1.62 | 0.99 |
| 78 | 14.84 | H 99% | 1.30 | 1.23 | 1.15 | 1.23 |
| 79 | 14.87 | H 99% | 0.29 | −0.22 | 1.12 | 0.40 |
| 80 | 14.93 | H 98% | 0.51 | 0.26 | 1.07 | 0.61 |
| 81 | 15.66 | H 99% | 0.69 | 0.48 | 1.60 | 0.93 |
| 82 | 15.70 | H 98% | 0.91 | 0.28 | 0.83 | 0.67 |
| 83 | 16.11 | H 100% | −0.42 | 0.51 | 3.34 | 1.14 |
| 84 | 16.41 | H 100% | 0.33 | 1.02 | 1.87 | 1.07 |
| 85 | 16.46 | H 98% | 0.82 | 0.80 | 0.84 | 0.82 |
| 86 | 16.78 | H 98% | 1.96 | 0.96 | 0.88 | 1.26 |
| 87 | 16.81 | H 98% | 0.51 | 0.83 | 1.13 | 0.82 |
| 88 | 17.28 | H 100% | 0.46 | 1.35 | 1.02 | 0.94 |
| 89 | 17.44 | H 99% | 0.89 | 0.72 | 2.04 | 1.22 |
| 90 | 18.13 | H 100% | 0.88 | 0.97 | 2.01 | 1.28 |
| 91 | 18.25 | H 100% | 0.66 | 0.47 | 0.87 | 0.67 |
| 92 | 18.76 | H 99% | 0.42 | 1.05 | 1.08 | 0.85 |
| 93 | 18.86 | H 100% | 1.57 | 0.63 | 2.03 | 1.41 |
| 94 | 19.03 | H 99% | 1.67 | 0.39 | 1.65 | 1.24 |
| 95 | 19.19 | H 99% | 0.98 | 0.74 | 0.97 | 0.90 |
| 96 | 19.42 | H 100% | 0.57 | 1.35 | 1.31 | 1.08 |
| 97 | 19.62 | H 99% | 0.60 | 2.23 | 0.68 | 1.17 |
| 98 | 19.84 | H 100% | 0.46 | 2.30 | 0.67 | 1.14 |
| 99 | 20.12 | H 99% | 1.03 | 0.81 | −0.10 | 0.58 |
| 100 | 20.24 | H 100% | 0.08 | 1.25 | 0.78 | 0.71 |
| 101 | 21.01 | H 98% | 0.60 | 0.45 | 0.04 | 0.37 |
| 102 | 21.31 | H 99% | 1.06 | 0.30 | 1.40 | 0.92 |
| 103 | 21.42 | H 99% | 0.20 | 0.40 | 0.23 | 0.28 |
| 104 | 21.77 | H 99% | 0.42 | 0.85 | 0.84 | 0.71 |
| 105 | 21.81 | H 98% | 0.38 | 0.25 | 0.53 | 0.39 |
| 106 | 22.00 | H 98% | 0.92 | 0.69 | 0.19 | 0.60 |
| 107 | 22.58 | H 97% | 0.39 | 0.35 | 0.25 | 0.33 |
| 108 | 22.94 | H 98% | 0.49 | 0.17 | 0.15 | 0.27 |
| 109 | 23.20 | H 98% | 0.49 | 0.23 | 0.17 | 0.30 |
| 110 | 23.57 | H 99% | 0.72 | 0.70 | 0.23 | 0.55 |
| 111 | 23.62 | H 98% | 0.48 | 0.42 | 0.12 | 0.34 |
| 112 | 23.77 | H 98% | 0.49 | 0.54 | 0.09 | 0.37 |
| 113 | 23.89 | H 99% | 0.46 | 1.19 | 0.25 | 0.63 |
| 114 | 24.38 | H 100% | 0.27 | 0.67 | 0.29 | 0.41 |
| 115 | 24.58 | H 100% | 0.34 | 1.29 | 0.26 | 0.63 |
| 116 | 24.71 | H 99% | 0.42 | 0.53 | 0.14 | 0.36 |
| 117 | 24.80 | H 99% | 0.32 | 0.36 | 0.34 | 0.34 |
| 118 | 25.02 | H 100% | 0.11 | 0.26 | 0.04 | 0.14 |
| 119 | 25.16 | H 100% | 0.47 | 0.13 | 0.26 | 0.29 |
| 120 | 26.14 | H 99% | 0.26 | 0.51 | −0.03 | 0.25 |
| 121 | 26.22 | H 100% | 0.44 | 0.32 | 0.41 | 0.39 |
| 122 | 26.91 | H 100% | 0.14 | 0.18 | 0.18 | 0.17 |
| 123 | 27.80 | H 99% | 0.45 | 0.35 | 0.45 | 0.42 |
| 124 | 29.52 | H 100% | 0.58 | 0.37 | 0.25 | 0.40 |
| 125 | 31.30 | H 98% | 0.47 | 0.44 | 0.41 | 0.44 |
| 126 | 31.82 | H 98% | 0.24 | 0.83 | 0.00 | 0.35 |
| 127 | 34.98 | H 98% | 0.85 | 0.44 | −0.11 | 0.39 |
| 128 | 38.15 | H 99% | 0.81 | 0.46 | 0.18 | 0.48 |
| 129 | 43.98 | H 96% | 0.22 | 0.38 | 0.30 | 0.30 |
| 130 | 44.82 | H 96% | 0.16 | 0.12 | 0.33 | 0.20 |
| 131 | 46.04 | H 97% | 0.17 | 0.41 | 0.18 | 0.25 |
| 132 | 47.09 | H 97% | 0.23 | 0.27 | 0.24 | 0.24 |
| 133 | 47.41 | H 97% | 0.13 | 0.14 | 0.30 | 0.19 |
| 134 | 48.50 | H 97% | 0.14 | −0.02 | 0.24 | 0.12 |
| 135 | 49.55 | H 100% | 0.13 | 0.35 | 0.22 | 0.23 |
| 136 | 50.60 | H 100% | 0.10 | 0.08 | 0.23 | 0.14 |
| 137 | 51.41 | H 100% | 0.17 | 0.32 | 0.17 | 0.22 |
| 138 | 52.33 | H 100% | −0.04 | 0.09 | 0.36 | 0.14 |
| 139 | 52.72 | H 100% | 0.08 | 0.10 | 0.27 | 0.15 |
| 140 | 52.88 | H 99% | 0.01 | 0.07 | 0.08 | 0.05 |
| 141 | 53.76 | H 99% | −0.08 | 0.15 | 0.07 | 0.05 |
| 142 | 54.22 | H 99% | 0.11 | 0.19 | −0.03 | 0.09 |
| 143 | 54.87 | H 100% | 0.35 | 0.11 | 0.14 | 0.20 |
| 144 | 55.61 | H 100% | 0.00 | 0.16 | 0.00 | 0.05 |

Over the whole mesh, with the branches numbered by frequency at each wave vector:

| Branch | Range (THz) | Mean γ | Its standard deviation | Heat capacity at 300 K (k) | Mostly |
| --- | --- | --- | --- | --- | --- |
| 1 | 0.07 to 0.37 | 5.82 | 5.99 | 0.989 | Cs 94% |
| 2 | 0.13 to 0.60 | 1.69 | 1.18 | 1.000 | Cs 90% |
| 3 | 0.19 to 0.67 | 1.89 | 1.03 | 0.999 | Cs 91% |
| 4 | 0.48 to 0.74 | 1.47 | 0.74 | 0.999 | Cs 92% |
| 5 | 0.64 to 0.81 | 1.36 | 0.62 | 0.999 | Cs 92% |
| 6 | 0.69 to 0.84 | 1.38 | 0.51 | 0.999 | Cs 93% |
| 7 | 0.76 to 0.88 | 1.39 | 0.52 | 0.999 | Cs 93% |
| 8 | 0.82 to 0.92 | 1.37 | 0.39 | 0.998 | Cs 95% |
| 9 | 0.89 to 0.97 | 1.26 | 0.31 | 0.998 | Cs 95% |
| 10 | 0.93 to 1.02 | 1.30 | 0.31 | 0.998 | Cs 95% |
| 11 | 0.98 to 1.06 | 1.35 | 0.35 | 0.998 | Cs 96% |
| 12 | 1.03 to 1.10 | 1.48 | 0.31 | 0.998 | Cs 96% |
| 13 | 1.07 to 1.13 | 1.52 | 0.30 | 0.997 | Cs 96% |
| 14 | 1.09 to 1.16 | 1.46 | 0.24 | 0.997 | Cs 96% |
| 15 | 1.14 to 1.19 | 1.34 | 0.21 | 0.997 | Cs 96% |
| 16 | 1.17 to 1.23 | 1.36 | 0.18 | 0.997 | Cs 96% |
| 17 | 1.20 to 1.26 | 1.34 | 0.17 | 0.997 | Cs 96% |
| 18 | 1.24 to 1.29 | 1.32 | 0.18 | 0.997 | Cs 97% |
| 19 | 1.27 to 1.32 | 1.32 | 0.17 | 0.996 | Cs 97% |
| 20 | 1.30 to 1.35 | 1.29 | 0.15 | 0.996 | Cs 97% |
| 21 | 1.32 to 1.38 | 1.25 | 0.14 | 0.996 | Cs 96% |
| 22 | 1.35 to 1.41 | 1.23 | 0.16 | 0.996 | Cs 96% |
| 23 | 1.37 to 1.44 | 1.18 | 0.15 | 0.996 | Cs 95% |
| 24 | 1.41 to 1.48 | 1.13 | 0.15 | 0.996 | Cs 96% |
| 25 | 1.44 to 1.52 | 1.11 | 0.13 | 0.995 | Cs 96% |
| 26 | 1.47 to 1.54 | 1.13 | 0.13 | 0.995 | Cs 96% |
| 27 | 1.51 to 1.58 | 1.12 | 0.15 | 0.995 | Cs 97% |
| 28 | 1.55 to 1.61 | 1.08 | 0.18 | 0.995 | Cs 97% |
| 29 | 1.58 to 1.63 | 1.18 | 0.16 | 0.995 | Cs 97% |
| 30 | 1.61 to 1.66 | 1.17 | 0.15 | 0.994 | Cs 96% |
| 31 | 1.64 to 1.70 | 1.15 | 0.14 | 0.994 | Cs 96% |
| 32 | 1.67 to 1.73 | 1.18 | 0.13 | 0.994 | Cs 97% |
| 33 | 1.70 to 1.76 | 1.17 | 0.15 | 0.994 | Cs 96% |
| 34 | 1.73 to 1.80 | 1.18 | 0.12 | 0.993 | Cs 95% |
| 35 | 1.77 to 1.82 | 1.18 | 0.16 | 0.993 | Cs 94% |
| 36 | 1.80 to 1.86 | 1.21 | 0.13 | 0.993 | Cs 94% |
| 37 | 1.83 to 1.89 | 1.24 | 0.14 | 0.993 | Cs 93% |
| 38 | 1.86 to 1.92 | 1.17 | 0.14 | 0.992 | Cs 95% |
| 39 | 1.89 to 1.96 | 1.17 | 0.12 | 0.992 | Cs 94% |
| 40 | 1.93 to 1.98 | 1.15 | 0.11 | 0.992 | Cs 95% |
| 41 | 1.97 to 2.02 | 1.14 | 0.13 | 0.992 | Cs 94% |
| 42 | 2.00 to 2.06 | 1.20 | 0.13 | 0.991 | Cs 92% |
| 43 | 2.03 to 2.09 | 1.22 | 0.15 | 0.991 | Cs 90% |
| 44 | 2.06 to 2.12 | 1.40 | 0.14 | 0.991 | Cs 85% |
| 45 | 2.09 to 2.16 | 1.33 | 0.14 | 0.990 | Cs 86% |
| 46 | 2.15 to 2.22 | 1.44 | 0.16 | 0.990 | Cs 81% |
| 47 | 2.20 to 2.25 | 1.53 | 0.17 | 0.990 | Cs 73% |
| 48 | 2.25 to 2.32 | 1.43 | 0.14 | 0.989 | Cs 74% |
| 49 | 2.33 to 2.44 | 1.46 | 0.14 | 0.988 | Cs 94% |
| 50 | 2.43 to 2.49 | 1.46 | 0.10 | 0.987 | Cs 89% |
| 51 | 2.59 to 2.63 | 1.92 | 0.06 | 0.986 | Ga 64% |
| 52 | 2.80 to 3.02 | 1.37 | 0.08 | 0.982 | Cs 29% |
| 53 | 3.27 to 3.45 | 1.46 | 0.17 | 0.977 | Fe 30% |
| 54 | 3.43 to 3.62 | 0.92 | 0.20 | 0.974 | Co 55% |
| 55 | 3.61 to 3.70 | 1.22 | 0.11 | 0.972 | Co 49% |
| 56 | 3.90 to 3.98 | 0.92 | 0.07 | 0.968 | Fe 64% |
| 57 | 4.78 to 4.89 | 0.65 | 0.03 | 0.952 | Co 35% |
| 58 | 5.31 to 5.36 | 0.60 | 0.03 | 0.942 | Sc 55% |
| 59 | 5.49 to 5.54 | 2.44 | 0.16 | 0.938 | H 92% |
| 60 | 7.06 to 7.11 | 0.42 | 0.01 | 0.900 | Sc 48% |
| 61 | 7.80 to 7.92 | 3.68 | 0.07 | 0.878 | H 98% |
| 62 | 8.32 to 8.58 | 1.86 | 0.66 | 0.860 | H 73% |
| 63 | 8.57 to 8.65 | 0.90 | 0.20 | 0.856 | H 50% |
| 64 | 8.61 to 8.93 | 1.84 | 0.50 | 0.853 | H 80% |
| 65 | 9.24 to 9.67 | 1.54 | 0.17 | 0.831 | H 98% |
| 66 | 9.77 to 10.28 | 1.29 | 0.26 | 0.811 | H 99% |
| 67 | 10.22 to 10.69 | 1.25 | 0.17 | 0.796 | H 99% |
| 68 | 10.74 to 10.88 | 0.99 | 0.17 | 0.783 | H 98% |
| 69 | 10.85 to 11.17 | 1.25 | 0.14 | 0.776 | H 98% |
| 70 | 11.26 to 11.75 | 1.04 | 0.16 | 0.762 | H 99% |
| 71 | 11.70 to 12.05 | 1.25 | 0.28 | 0.747 | H 98% |
| 72 | 12.23 to 12.46 | 1.16 | 0.44 | 0.730 | H 99% |
| 73 | 12.48 to 12.70 | 1.32 | 0.32 | 0.722 | H 99% |
| 74 | 13.17 to 13.45 | 1.03 | 0.23 | 0.694 | H 99% |
| 75 | 13.45 to 13.78 | 1.00 | 0.15 | 0.683 | H 99% |
| 76 | 13.65 to 14.03 | 1.02 | 0.18 | 0.676 | H 99% |
| 77 | 14.38 to 14.62 | 0.94 | 0.11 | 0.652 | H 99% |
| 78 | 14.76 to 14.90 | 0.87 | 0.23 | 0.638 | H 99% |
| 79 | 14.88 to 15.01 | 0.79 | 0.23 | 0.635 | H 98% |
| 80 | 14.94 to 15.50 | 0.77 | 0.24 | 0.626 | H 99% |
| 81 | 15.43 to 15.71 | 0.93 | 0.28 | 0.610 | H 99% |
| 82 | 15.69 to 16.06 | 0.68 | 0.24 | 0.604 | H 99% |
| 83 | 16.01 to 16.32 | 1.23 | 0.12 | 0.589 | H 99% |
| 84 | 16.31 to 16.45 | 0.95 | 0.13 | 0.582 | H 99% |
| 85 | 16.48 to 16.62 | 0.89 | 0.08 | 0.575 | H 98% |
| 86 | 16.65 to 16.83 | 1.15 | 0.09 | 0.568 | H 98% |
| 87 | 16.77 to 17.07 | 1.06 | 0.10 | 0.562 | H 99% |
| 88 | 17.27 to 17.65 | 0.99 | 0.11 | 0.541 | H 100% |
| 89 | 17.46 to 17.91 | 1.07 | 0.10 | 0.533 | H 100% |
| 90 | 17.85 to 18.34 | 0.95 | 0.15 | 0.520 | H 100% |
| 91 | 18.23 to 18.79 | 1.02 | 0.14 | 0.505 | H 100% |
| 92 | 18.49 to 18.95 | 1.12 | 0.13 | 0.497 | H 99% |
| 93 | 18.87 to 19.08 | 1.28 | 0.12 | 0.489 | H 100% |
| 94 | 19.02 to 19.24 | 1.17 | 0.13 | 0.484 | H 100% |
| 95 | 19.14 to 19.41 | 1.01 | 0.15 | 0.480 | H 99% |
| 96 | 19.40 to 19.74 | 0.86 | 0.14 | 0.468 | H 100% |
| 97 | 19.67 to 20.08 | 0.92 | 0.15 | 0.457 | H 99% |
| 98 | 19.88 to 20.24 | 0.76 | 0.18 | 0.451 | H 99% |
| 99 | 20.10 to 20.77 | 0.72 | 0.15 | 0.439 | H 99% |
| 100 | 20.25 to 21.03 | 0.64 | 0.16 | 0.429 | H 99% |
| 101 | 20.95 to 21.40 | 0.60 | 0.20 | 0.417 | H 99% |
| 102 | 21.14 to 21.43 | 0.61 | 0.28 | 0.410 | H 99% |
| 103 | 21.41 to 21.61 | 0.50 | 0.28 | 0.406 | H 99% |
| 104 | 21.67 to 21.89 | 0.66 | 0.10 | 0.397 | H 99% |
| 105 | 21.82 to 22.09 | 0.61 | 0.11 | 0.391 | H 98% |
| 106 | 21.98 to 22.52 | 0.54 | 0.10 | 0.383 | H 98% |
| 107 | 22.58 to 22.93 | 0.43 | 0.05 | 0.368 | H 98% |
| 108 | 22.93 to 23.02 | 0.32 | 0.02 | 0.361 | H 98% |
| 109 | 23.16 to 23.27 | 0.37 | 0.11 | 0.353 | H 98% |
| 110 | 23.23 to 23.63 | 0.58 | 0.16 | 0.347 | H 99% |
| 111 | 23.58 to 23.70 | 0.44 | 0.08 | 0.341 | H 98% |
| 112 | 23.66 to 23.80 | 0.43 | 0.08 | 0.339 | H 98% |
| 113 | 23.81 to 23.88 | 0.33 | 0.16 | 0.336 | H 98% |
| 114 | 24.19 to 24.42 | 0.56 | 0.15 | 0.322 | H 100% |
| 115 | 24.46 to 24.61 | 0.52 | 0.12 | 0.317 | H 100% |
| 116 | 24.68 to 24.72 | 0.30 | 0.03 | 0.312 | H 99% |
| 117 | 24.78 to 24.82 | 0.30 | 0.03 | 0.309 | H 99% |
| 118 | 25.01 to 25.03 | 0.15 | 0.01 | 0.304 | H 100% |
| 119 | 25.15 to 25.16 | 0.26 | 0.01 | 0.300 | H 100% |
| 120 | 26.14 to 26.16 | 0.25 | 0.01 | 0.275 | H 99% |
| 121 | 26.22 to 26.24 | 0.41 | 0.01 | 0.273 | H 100% |
| 122 | 26.91 to 26.93 | 0.17 | 0.01 | 0.257 | H 100% |
| 123 | 27.79 to 27.83 | 0.43 | 0.01 | 0.237 | H 99% |
| 124 | 29.51 to 29.53 | 0.40 | 0.01 | 0.202 | H 100% |
| 125 | 31.30 to 31.41 | 0.43 | 0.01 | 0.169 | H 98% |
| 126 | 31.81 to 31.92 | 0.37 | 0.01 | 0.161 | H 98% |
| 127 | 34.92 to 35.15 | 0.39 | 0.01 | 0.117 | H 98% |
| 128 | 38.10 to 38.33 | 0.48 | 0.00 | 0.083 | H 99% |
| 129 | 43.98 to 44.54 | 0.31 | 0.00 | 0.042 | H 96% |
| 130 | 44.83 to 45.23 | 0.19 | 0.01 | 0.039 | H 97% |
| 131 | 45.86 to 46.24 | 0.25 | 0.00 | 0.034 | H 97% |
| 132 | 47.08 to 47.22 | 0.24 | 0.01 | 0.030 | H 97% |
| 133 | 47.25 to 47.56 | 0.18 | 0.01 | 0.029 | H 97% |
| 134 | 48.50 to 48.72 | 0.12 | 0.00 | 0.025 | H 97% |
| 135 | 49.44 to 49.54 | 0.25 | 0.00 | 0.023 | H 100% |
| 136 | 50.46 to 50.58 | 0.13 | 0.00 | 0.020 | H 100% |
| 137 | 51.41 to 51.46 | 0.21 | 0.00 | 0.018 | H 100% |
| 138 | 52.24 to 52.32 | 0.14 | 0.00 | 0.016 | H 100% |
| 139 | 52.72 to 52.74 | 0.15 | 0.00 | 0.015 | H 100% |
| 140 | 52.88 to 52.95 | 0.05 | 0.00 | 0.015 | H 99% |
| 141 | 53.76 to 53.85 | 0.05 | 0.00 | 0.014 | H 99% |
| 142 | 54.23 to 54.28 | 0.09 | 0.00 | 0.013 | H 99% |
| 143 | 54.88 to 54.92 | 0.20 | 0.00 | 0.012 | H 100% |
| 144 | 55.61 to 55.62 | 0.05 | 0.00 | 0.011 | H 100% |

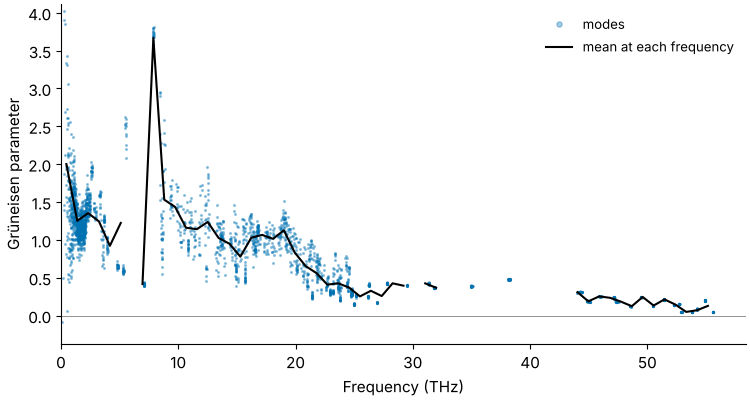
The volume Grüneisen parameters of 2,500 modes of ordering F2-2 picked at random from the mesh, of which 19 lie outside the plot. A positive one softens as the crystal swells. Modes with a negative one hold 0.2% of the heat capacity at 300 K.

#### Expansion to first order

Warming at a fixed cell builds up a thermal pressure, positive in compression, whose slope with temperature is Σ c·γᵢ/V over the modes, where c is a mode's heat capacity. Letting the cell yield turns that into α = S·Σ c·γ/V. At 300 K, Cv = 1.9490 k per atom and V = 23.289 Å³ per atom, so Cv/V = 1.1554 MPa/K.

| Direction | γ, weighted by heat capacity | Thermal pressure's slope (MPa/K) | α (10⁻⁶/K) |
| --- | --- | --- | --- |
| xx | 1.458 | 1.684 | 73.72 |
| yy | 0.879 | 1.016 | 10.23 |
| zz | 1.343 | 1.552 | 42.77 |
| yz | −0.136 | −0.157 | −3.15 |
| xz | −0.206 | −0.238 | −31.62 |
| xy | 0.160 | 0.185 | 19.75 |

The first three add up to a volume coefficient of 126.7×10⁻⁶/K, and the shears are engineering strains. The tensor's principal values are 8.7, 36.3, 81.7×10⁻⁶/K. Zero-point motion alone swells the static cell by 3.17% in volume. The heat capacity at constant pressure adds T·V·α·C·α, which is 0.1076 k per atom at 300 K.

| T (K) | γ = αBV/Cv | α along a (10⁻⁶/K) | along b | along c | α volume | Volume over the static one (%) | Cp (J/(K mol of atoms)) |
| --- | --- | --- | --- | --- | --- | --- | --- |
| 30 | 1.317 | 30.33 | 8.19 | 13.58 | 51.33 | 3.235 | 5.714 |
| 40 | 1.311 | 36.58 | 10.79 | 16.18 | 62.75 | 3.293 | 7.024 |
| 50 | 1.310 | 41.05 | 12.46 | 17.62 | 70.35 | 3.360 | 7.895 |
| 75 | 1.309 | 48.54 | 14.81 | 19.59 | 81.92 | 3.551 | 9.237 |
| 100 | 1.304 | 53.92 | 16.08 | 21.17 | 89.66 | 3.766 | 10.194 |
| 125 | 1.292 | 58.24 | 17.02 | 22.88 | 96.15 | 3.999 | 11.090 |
| 150 | 1.273 | 61.75 | 17.89 | 24.70 | 101.99 | 4.246 | 12.000 |
| 200 | 1.226 | 67.06 | 19.71 | 28.17 | 112.16 | 4.783 | 13.837 |
| 250 | 1.181 | 70.84 | 21.49 | 30.99 | 120.33 | 5.365 | 15.564 |
| 300 | 1.143 | 73.64 | 23.06 | 33.10 | 126.71 | 5.983 | 17.100 |
| 350 | 1.111 | 75.77 | 24.38 | 34.66 | 131.66 | 6.629 | 18.439 |
| 400 | 1.085 | 77.42 | 25.45 | 35.83 | 135.52 | 7.298 | 19.607 |

Under 30 K the mesh is too coarse for the few modes that count. By 450 K the strain from warming has passed 1.7% in the mean or 3% in one direction, and a theory of first order gives no value.

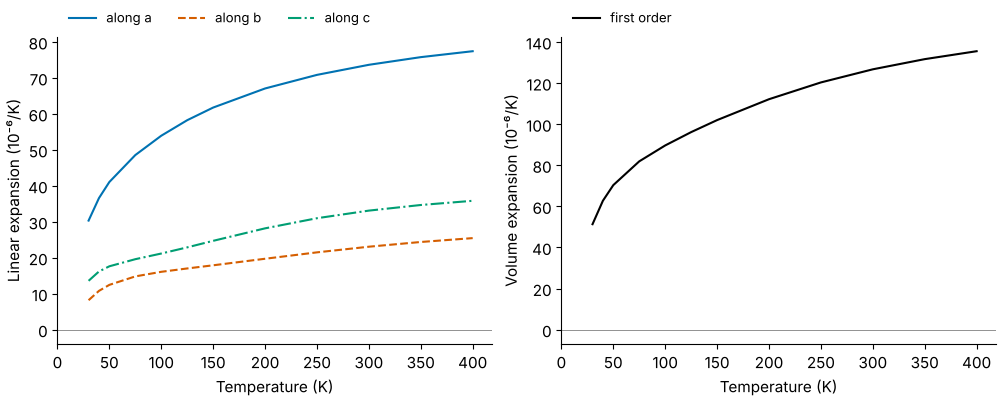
The coefficients of thermal expansion of ordering F2-2, along the conventional cell's axes to first order (left) and of its volume (right). The first-order curves end before the strain from warming passes 1.7% in the mean or 3% in one direction.

#### The quasi-harmonic approximation over volume

At each of these volumes the cell's shape and the atoms were relaxed in the static potential, and the phonons were calculated again. Energies are in meV per atom, the static one being measured from the static minimum.

| Change (%) | Volume (Å³/atom) | Static energy | Static pressure (GPa) | Lowest mode (THz) | Mean (THz) | Phonons' free energy at 0 K | 300 K | 600 K | 900 K | In the fit |
| --- | --- | --- | --- | --- | --- | --- | --- | --- | --- | --- |
| −3.5 | 22.474 | 0.97 | 0.388 | 0.21i | 15.762 | 97.78 | 47.90 | −57.26 | −195.27 | no |
| −2.0 | 22.823 | 0.31 | 0.216 | 0.11i | 15.665 | 97.18 | 46.86 | −59.02 | −197.82 | no |
| −1.0 | 23.056 | 0.08 | 0.106 | 0.20i | 15.581 | 96.66 | 45.97 | −60.41 | −199.73 | no |
| 0.0 | 23.289 | 0.00 | 0.000 | 0.10 | 15.514 | 96.24 | 45.01 | −62.20 | −202.44 | no |
| 1.0 | 23.522 | 0.07 | −0.101 | 0.24i | 15.428 | 95.71 | 44.43 | −62.82 | −203.06 | no |
| 2.0 | 23.755 | 0.29 | −0.188 | 0.34i | 15.336 | 95.14 | 43.89 | −63.31 | −203.44 | no |
| 3.5 | 24.104 | 0.78 | −0.294 | 0.36i | 15.297 | 94.90 | 43.36 | −64.18 | −204.65 | no |
| 5.0 | 24.453 | 1.55 | −0.406 | 0.17i | 15.214 | 94.38 | 41.51 | −67.96 | −210.58 | no |
| 7.0 | 24.919 | 2.93 | −0.544 | 0.18i | 15.098 | 93.66 | 40.37 | −69.74 | −213.04 | no |
| 9.5 | 25.501 | 5.18 | −0.687 | 0.07i | 14.968 | 92.86 | 38.50 | −73.16 | −218.15 | no |

Modes that are imaginary or under 0.1 THz are left out of the sums, and take their entropy with them. So the fit uses the longest run of volumes round the static one in which a real lowest mode keeps a third of its frequency, the share that is left out changes by under 0.05%, the cell relaxed, and the results lie on smooth curves.

Fewer than five volumes remain, or the least free energy lies outside them even at 0 K, so this route gives no value.

#### Error bars

The first-order calculation was repeated with a supercell of 768 atoms, a mesh of 6×6×4 and strains of ±1.0%. Its lowest mode is 0.13 THz. At 300 K the two runs give the following.

| Run | α along a (10⁻⁶/K) | along b | along c | α volume | γ = αBV/Cv | Static B (GPa) | Cp (J/(K mol of atoms)) | Entropy (J/(K mol of atoms)) |
| --- | --- | --- | --- | --- | --- | --- | --- | --- |
| Main | 73.64 | 23.06 | 33.10 | 126.71 | 1.14 | 10.42 | 17.10 | 27.55 |
| Repeated | 56.62 | 23.36 | 35.54 | 113.86 | 1.01 | 10.26 | 16.82 | 27.56 |

The potential was tested against r²SCAN+rVV10 (with parallel spins, and no U) in a cell of 48 atoms of ordering F2-2, at rest and with every atom moved at random by about 0.06 Å along each axis, one way and then the opposite way. The part of the forces that changes sign is harmonic, and the part that keeps its sign is anharmonic.

| Part | DFT's rms force (eV/Å) | The potential's over DFT's, by least squares | Rms miss |
| --- | --- | --- | --- |
| Harmonic | 0.5063 | 1.04 | 5% |
| Anharmonic | 0.0852 | 1.03 | 7% |

Scaling each set of constants to match DFT gives a further row. The expansion goes as the cubic constants over the square of the harmonic ones, γ as their plain ratio, B as the harmonic ones, and the entropy as −1.5R times their logarithm.

| Value | Source | Arithmetic | Change |
| --- | --- | --- | --- |
| Volume expansion, first order (10⁻⁶/K) | supercell, mesh and strain | 113.86 − 126.71 | −12.85 |
| Volume expansion, first order (10⁻⁶/K) | the overall force ratio to DFT | 126.71 × (1.04²/1.03 − 1) | 6.35 |
| Grüneisen parameter, αBV/Cv | supercell, mesh and strain | 1.01 − 1.14 | −0.13 |
| Grüneisen parameter, αBV/Cv | the overall force ratio to DFT | 1.14 × (1.04/1.03 − 1) | 0.01 |
| Cp (J/(K mol of atoms)) | supercell, mesh and strain | 16.82 − 17.10 | −0.28 |
| Cp (J/(K mol of atoms)) | the expansion's bar | 2 × 14.33/126.71 × 0.89, which is Cp − Cv | 0.20 |
| Vibrational entropy (J/(K mol of atoms)) | supercell, mesh and strain | 27.56 − 27.55 | 0.01 |
| Vibrational entropy (J/(K mol of atoms)) | the overall force ratio to DFT | 1.5R × ln 1.04 | 0.49 |
| Static bulk modulus (GPa) | supercell, mesh and strain | 10.26 − 10.42 | −0.16 |
| Static bulk modulus (GPa) | the overall force ratio to DFT | 10.42 × (1/1.04 − 1) | −0.40 |

A value's bar is the root of the sum of the squares of its changes, and at least one in the last place that is printed.

### The polymorph's values

| At 300 K | Value | Error bar | The bar covers |
| --- | --- | --- | --- |
| Volume expansion, first order (10⁻⁶/K) | 126.7 | ±14.3 | supercell, mesh and strain; the overall force ratio to DFT |
| Grüneisen parameter, αBV/Cv | 1.14 | ±0.13 | supercell, mesh and strain; the overall force ratio to DFT |
| Cp (J/(K mol of atoms)) | 17.10 | ±0.34 | supercell, mesh and strain; the expansion's bar |
| Vibrational entropy (J/(K mol of atoms)) | 27.55 | ±0.49 | supercell, mesh and strain; the overall force ratio to DFT |
| Static bulk modulus (GPa) | 10.4 | ±0.4 | supercell, mesh and strain; the overall force ratio to DFT |
| Cp (J/(g K)) | 0.344 | ±0.007 | supercell, mesh and strain; the expansion's bar |
| Debye temperature of the hot limit, from the mean square frequency (K) | 1360 | not calculated | nothing |

The linear expansion of ordering F2-2 at 300 K, to first order and in 10⁻⁶/K, is:

| Run | Along a | Along b | Along c | Least principal value | Middle | Greatest |
| --- | --- | --- | --- | --- | --- | --- |
| Main | 73.6 | 23.1 | 33.1 | 8.7 | 36.3 | 81.7 |
| Repeated with other settings | 56.6 | 23.4 | 35.5 | 18.1 | 34.1 | 61.7 |

As a test, six supercells were drawn from the harmonic phonons' own distribution of displacements, with zero-point motion. This is the rms force that the harmonic constants miss in them, as a share of the whole, at the first of 100, 300 and 600 K where it passes 40%. The test's supercell is smaller than the phonons', and has harmonic constants of its own. A large share need not shift an element's mean frequency much.

| T (K) | All atoms of ordering F2-2 | H | Sc | Fe | Co | Ga | Cs |
| --- | --- | --- | --- | --- | --- | --- | --- |
| 100 | 37% | 36% | 38% | 35% | 38% | 38% | 42% |
| 300 | 48% | 49% | 43% | 42% | 42% | 52% | 53% |

Ordering F2-1's thermal expansion couldn't be calculated. To first order, warming to 300 K would strain it by 1.8% in the mean and 7.4% along one direction, and that theory is used only up to 1.7% and 3%. On the 8×8×6 mesh that gives the expansion, which can miss softer modes between its points, its lowest interpolated branch reaches 0.20i THz, and so soft a branch can make the strains from warming far too large. No bar covers anharmonicity beyond the quasi-harmonic level or the functional's error. The test against DFT enters only as overall ratios of the forces in a fixed cell, and strains nothing, so the potential's error can be far over these bars, most of all in the bulk modulus. For ordering F2-2 the route over volume gave too little to compare with, so the expansion's bar lacks the two theories' difference, which may be its largest part. The potential has no spins, so magnetic order, its heat capacity and its coupling to the lattice are left out. In ordering F2-2 48% of the rms force at 300 K isn't harmonic, so its values at that temperature and above are rough. For Cs in ordering F2-2 42% of the rms force isn't harmonic at 100 K, so that element's motion is rough from there. No separate long-range electric term is added to the phonons, so the splitting of longitudinal from transverse optical modes is missing at Γ and rough near it. Values above room temperature assume that the phase survives.

## Powder patterns and thermal motion of polymorph F2

DFT here is VASP in r²SCAN+rVV10.

The phonons here are calculated in the learned interatomic potential that was used for the structure search.

A powder pattern is how a laboratory would recognise the phase. The lines' places follow from the cell by Bragg's law, λ = 2d sin θ, and their strengths from the structure factor F = Σ f·exp(−2π² g·U·g)·exp(2πi g·r), summed over the atoms. Here g is the reciprocal vector of length 1/d, r an atom's place, U its tensor of mean square displacements, and f its scattering strength. For X-rays f starts at the atomic number and falls with sin θ/λ, and for neutrons it's a fixed length, which doesn't grow with the atomic number. Both come from standard tables for neutral, natural atoms. The wavelength is set to λ = 1.5406 Å (copper Kα₁) throughout.

Polymorph F2 is an ensemble of orderings. Patterns were simulated for ordering F2-1 (P1, 48 atoms) and ordering F2-2 (P1, 48 atoms), which stand for 64% and 36% of its weight at 300 K, each for itself and for any uncalculated orderings that are assigned to it. The drawn pattern is their sum with those weights. Each is a periodic ordering, so disorder within a crystal isn't included.

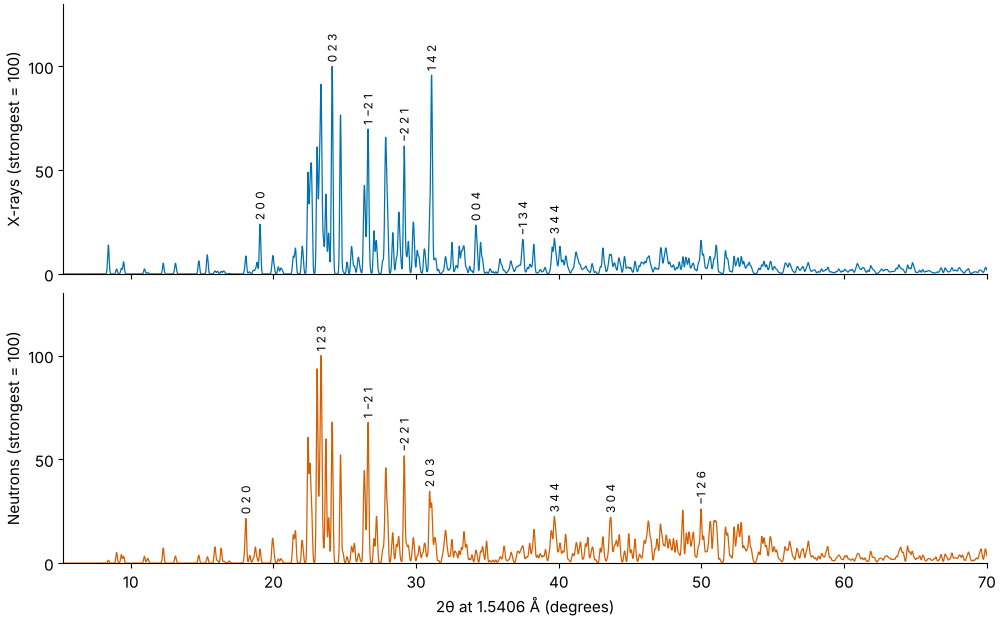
The calculated powder pattern of ordering F2-1 and ordering F2-2, added by their weights as separate crystallites, for X-rays (top) and neutrons (bottom). Lines are given a full width of 0.12°, and some strong peaks are labelled, in the conventional cell of ordering F2-1, by the reflection that adds the most at their top. Every ordering is drawn in its static cell, since not all have an expansion.

### Ordering F2-1

DFT's static cell, in P1, has a = 9.902, b = 11.521 and c = 11.872 Å, with α = 62.3°, β = 77.8° and γ = 70.4°. No thermal expansion could be calculated for it, so that cell is used, and a warm sample's lines would shift.

#### Thermal motion

An atom of mass m has U = Σ E·e·e*/(m·ω²), averaged over the mesh's wave vectors and summed over the branches, where E is a mode's energy with its zero-point part and e the atom's part of its eigenvector. These come from the learned potential's harmonic phonons, on a mesh of 8×8×6. A finite mesh misses a little of the longest waves' motion. At 300 K the distinct sites have the following, in Å², with B = 8π²U for the mean.

| Element and Wyckoff letter | x | y | z | Least U | Middle | Greatest | Mean U | B |
| --- | --- | --- | --- | --- | --- | --- | --- | --- |
| H a | 0.0507 | 0.8670 | 0.0599 | 0.0379 | 0.0571 | 0.0601 | 0.0517 | 4.08 |
| H a | 0.0396 | 0.4903 | 0.0671 | 0.0321 | 0.0479 | 0.0563 | 0.0455 | 3.59 |
| H a | 0.5327 | 0.9808 | 0.1992 | 0.0626 | 0.0853 | 0.1284 | 0.0921 | 7.27 |
| H a | 0.5805 | 0.4825 | 0.4398 | 0.0649 | 0.1627 | 0.2832 | 0.1703 | 13.44 |
| H a | 0.2323 | 0.8546 | 0.6188 | 0.0496 | 0.0546 | 0.2567 | 0.1203 | 9.50 |
| H a | 0.1306 | 0.0509 | 0.9024 | 0.0341 | 0.0471 | 0.0652 | 0.0488 | 3.85 |
| H a | 0.4094 | 0.5623 | 0.0912 | 0.0536 | 0.0560 | 0.0997 | 0.0698 | 5.51 |
| H a | 0.5596 | 0.2763 | 0.4163 | 0.0533 | 0.1094 | 0.3461 | 0.1696 | 13.39 |
| H a | 0.5746 | 0.9141 | 0.8495 | 0.0460 | 0.0576 | 0.0802 | 0.0613 | 4.84 |
| H a | 0.9015 | 0.1874 | 0.9097 | 0.0389 | 0.0436 | 0.0664 | 0.0496 | 3.92 |
| H a | 0.9057 | 0.4128 | 0.9067 | 0.0322 | 0.0406 | 0.0639 | 0.0456 | 3.60 |
| H a | 0.8313 | 0.0099 | 0.0553 | 0.0319 | 0.0547 | 0.0717 | 0.0528 | 4.17 |
| H a | 0.8764 | 0.0786 | 0.3841 | 0.0433 | 0.0512 | 0.0706 | 0.0551 | 4.35 |
| H a | 0.7710 | 0.7315 | 0.5950 | 0.0443 | 0.0524 | 0.2024 | 0.0997 | 7.87 |
| H a | 0.0167 | 0.2945 | 0.0889 | 0.0352 | 0.0389 | 0.0496 | 0.0413 | 3.26 |
| H a | 0.0288 | 0.0662 | 0.0804 | 0.0316 | 0.0399 | 0.0610 | 0.0442 | 3.49 |
| H a | 0.4221 | 0.3287 | 0.6058 | 0.0448 | 0.1120 | 0.2824 | 0.1464 | 11.56 |
| H a | 0.2460 | 0.7379 | 0.3747 | 0.0411 | 0.0511 | 0.0884 | 0.0602 | 4.75 |
| H a | 0.1206 | 0.3127 | 0.7432 | 0.0396 | 0.0478 | 0.0665 | 0.0513 | 4.05 |
| H a | 0.1252 | 0.4158 | 0.9164 | 0.0311 | 0.0433 | 0.0548 | 0.0431 | 3.40 |
| H a | 0.2769 | 0.1584 | 0.9834 | 0.0340 | 0.0445 | 0.1044 | 0.0610 | 4.82 |
| H a | 0.4973 | 0.4703 | 0.7961 | 0.0477 | 0.1129 | 0.1899 | 0.1168 | 9.22 |
| H a | 0.7006 | 0.2391 | 0.5978 | 0.0687 | 0.0791 | 0.1131 | 0.0870 | 6.87 |
| H a | 0.9443 | 0.5987 | 0.8910 | 0.0349 | 0.0555 | 0.0672 | 0.0525 | 4.15 |
| H a | 0.9353 | 0.9834 | 0.8904 | 0.0314 | 0.0717 | 0.0743 | 0.0591 | 4.67 |
| H a | 0.8333 | 0.4817 | 0.0599 | 0.0327 | 0.0483 | 0.0549 | 0.0453 | 3.58 |
| H a | 0.8839 | 0.5869 | 0.3649 | 0.0373 | 0.0576 | 0.2245 | 0.1065 | 8.41 |
| H a | 0.2159 | 0.2372 | 0.3829 | 0.0441 | 0.0546 | 0.1032 | 0.0673 | 5.31 |
| Sc a | 0.0795 | 0.2374 | 0.9308 | 0.0200 | 0.0230 | 0.0303 | 0.0244 | 1.93 |
| Fe a | 0.9807 | 0.0269 | 0.9829 | 0.0194 | 0.0274 | 0.0359 | 0.0276 | 2.18 |
| Co a | 0.9781 | 0.4478 | 0.9880 | 0.0217 | 0.0236 | 0.0266 | 0.0240 | 1.89 |
| Ga a | 0.5645 | 0.3315 | 0.5148 | 0.0361 | 0.0464 | 0.0932 | 0.0586 | 4.62 |
| Cs a | 0.2349 | 0.5045 | 0.3367 | 0.0272 | 0.0475 | 0.1121 | 0.0623 | 4.92 |
| Cs a | 0.3339 | 0.3184 | 0.0981 | 0.0255 | 0.0352 | 0.0494 | 0.0367 | 2.90 |
| Cs a | 0.1825 | 0.7180 | 0.9012 | 0.0322 | 0.0370 | 0.0629 | 0.0440 | 3.48 |
| Cs a | 0.3055 | 0.0856 | 0.6574 | 0.0351 | 0.0427 | 0.0661 | 0.0480 | 3.79 |
| Cs a | 0.6290 | 0.6368 | 0.8597 | 0.0291 | 0.0330 | 0.0388 | 0.0336 | 2.66 |
| Cs a | 0.8267 | 0.4299 | 0.6539 | 0.0337 | 0.0451 | 0.0588 | 0.0459 | 3.62 |
| Cs a | 0.9122 | 0.8459 | 0.3286 | 0.0250 | 0.0350 | 0.0996 | 0.0532 | 4.20 |
| Cs a | 0.7221 | 0.2349 | 0.1521 | 0.0265 | 0.0442 | 0.0564 | 0.0424 | 3.34 |
| Cs a | 0.1860 | 0.0262 | 0.3209 | 0.0259 | 0.0465 | 0.0637 | 0.0454 | 3.58 |
| Cs a | 0.3567 | 0.8547 | 0.0914 | 0.0315 | 0.0336 | 0.0384 | 0.0345 | 2.73 |
| Cs a | 0.2103 | 0.5660 | 0.6597 | 0.0255 | 0.0331 | 0.3349 | 0.1312 | 10.36 |
| Cs a | 0.5908 | 0.1503 | 0.8861 | 0.0306 | 0.0379 | 0.0539 | 0.0408 | 3.22 |
| Cs a | 0.8525 | 0.9274 | 0.6593 | 0.0352 | 0.0490 | 0.0615 | 0.0486 | 3.84 |
| Cs a | 0.5235 | 0.7439 | 0.4712 | 0.0449 | 0.0730 | 0.1766 | 0.0982 | 7.75 |
| Cs a | 0.9028 | 0.3470 | 0.3307 | 0.0240 | 0.0324 | 0.0629 | 0.0398 | 3.14 |
| Cs a | 0.7932 | 0.7509 | 0.0842 | 0.0308 | 0.0427 | 0.0517 | 0.0418 | 3.30 |

| T (K) | Mean U of H | Mean U of Sc | Mean U of Fe | Mean U of Co | Mean U of Ga | Mean U of Cs |
| --- | --- | --- | --- | --- | --- | --- |
| 0 | 0.0288 | 0.0027 | 0.0028 | 0.0026 | 0.0043 | 0.0032 |
| 100 | 0.0409 | 0.0088 | 0.0098 | 0.0085 | 0.0200 | 0.0179 |
| 200 | 0.0572 | 0.0165 | 0.0186 | 0.0162 | 0.0392 | 0.0353 |
| 300 | 0.0755 | 0.0244 | 0.0276 | 0.0240 | 0.0586 | 0.0529 |
| 400 | 0.0949 | 0.0324 | 0.0366 | 0.0318 | 0.0780 | 0.0705 |
| 600 | 0.1355 | 0.0484 | 0.0548 | 0.0476 | 0.1169 | 0.1056 |
| 900 | 0.1983 | 0.0725 | 0.0820 | 0.0713 | 0.1752 | 0.1584 |

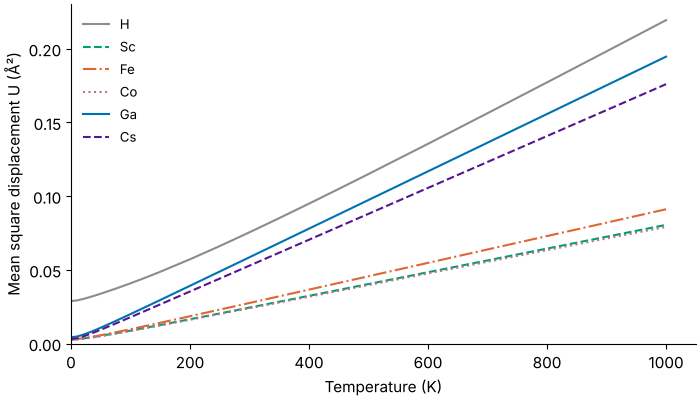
The harmonic mean square displacement along one direction in ordering F2-1, averaged over directions and over each element's atoms. What remains at 0 K is zero-point motion.

#### The strongest X-ray line, worked through

For 0 2 3, d = 3.6894 Å, so 2θ = 24.10° and sin θ/λ = 0.1355 per Å. Each element's sum is over its atoms in the calculated cell of 48, and holds their phases and thermal factors.

| Element | f (electrons) | Sum, real part | Imaginary part |
| --- | --- | --- | --- |
| H | 0.76 | −4.251 | 3.223 |
| Sc | 17.12 | −0.103 | 0.962 |
| Fe | 22.36 | 0.965 | 0.015 |
| Co | 23.43 | 0.614 | −0.746 |
| Ga | 27.33 | 0.248 | 0.904 |
| Cs | 48.27 | 8.738 | −4.487 |

Adding f times each sum gives |F| = 497.3 electrons. The line's strength is |F|² times the number of equivalent reflections, 2, times the Lorentz and polarisation factor (1 + cos²2θ)/(sin²θ·cos θ) = 43.0. Neutrons have the same form without the factor 1 + cos²2θ.

#### Lines

From 2θ = 3.1° to 70°, 582 distinct reflections reach 1% of the strongest for X-rays or for neutrons. These are the 150 strongest. Reflections that overlap are listed apart.

| h k l | d (Å) | 2θ (°) | Equivalents | X-ray F (electrons) | X-ray strength (strongest = 100) | Neutron F (fm) | Neutron strength (strongest = 100) |
| --- | --- | --- | --- | --- | --- | --- | --- |
| 0 0 1 | 10.4878 | 8.42 | 2 | 61.7 | 13.1 | 3.8 | 1.5 |
| 1 0 1 | 7.2013 | 12.28 | 2 | 53.5 | 4.6 | 12.5 | 7.5 |
| 1 2 1 | 5.5733 | 15.89 | 2 | 40.2 | 1.5 | 18.3 | 9.7 |
| 0 2 1 | 5.4211 | 16.34 | 2 | 35.3 | 1.1 | 16.2 | 7.3 |
| 1 2 2 | 4.9106 | 18.05 | 2 | 50.9 | 1.9 | 17.2 | 6.7 |
| 0 2 0 | 4.9040 | 18.07 | 2 | 88.3 | 5.7 | 25.7 | 15.0 |
| 2 0 0 | 4.6535 | 19.06 | 2 | 184.4 | 22.4 | 18.9 | 7.3 |
| −1 1 2 | 4.4553 | 19.91 | 2 | 70.3 | 3.0 | 21.1 | 8.4 |
| 1 0 −2 | 4.4448 | 19.96 | 2 | 114.4 | 7.8 | 24.5 | 11.2 |
| 2 0 −1 | 4.1531 | 21.38 | 2 | 134.8 | 9.4 | 32.6 | 17.4 |
| 2 1 2 | 4.1219 | 21.54 | 2 | 89.1 | 4.1 | 22.9 | 8.5 |
| −1 2 1 | 4.1187 | 21.56 | 2 | 120.5 | 7.4 | 25.1 | 10.2 |
| 2 2 2 | 4.0365 | 22.00 | 2 | 176.3 | 15.2 | 31.6 | 15.4 |
| 2 2 0 | 3.9618 | 22.42 | 2 | 370.3 | 64.5 | 79.7 | 94.9 |
| 2 1 −1 | 3.9323 | 22.59 | 2 | 166.7 | 12.9 | 26.0 | 9.9 |
| 1 −2 0 | 3.9178 | 22.68 | 2 | 314.2 | 45.3 | 40.2 | 23.6 |
| 0 1 3 | 3.8562 | 23.05 | 2 | 71.6 | 2.3 | 32.4 | 14.8 |
| 0 2 −1 | 3.8542 | 23.06 | 2 | 353.8 | 55.5 | 80.3 | 91.2 |
| 1 2 −1 | 3.8294 | 23.21 | 2 | 355.0 | 55.1 | 54.0 | 40.7 |
| 2 −1 0 | 3.8181 | 23.28 | 2 | 61.4 | 1.6 | 27.6 | 10.6 |
| 1 1 3 | 3.8146 | 23.30 | 2 | 136.0 | 8.0 | 15.4 | 3.3 |
| 1 2 3 | 3.8089 | 23.34 | 2 | 396.2 | 67.9 | 85.1 | 100.0 |
| 1 3 1 | 3.7841 | 23.49 | 2 | 187.6 | 15.0 | 21.0 | 6.0 |
| −1 2 2 | 3.7548 | 23.68 | 2 | 277.0 | 32.2 | 68.9 | 63.7 |
| −2 1 1 | 3.7249 | 23.87 | 2 | 198.9 | 16.3 | 42.9 | 24.4 |
| 0 2 3 | 3.6894 | 24.10 | 2 | 497.3 | 100.0 | 77.0 | 76.9 |
| 2 0 2 | 3.6007 | 24.71 | 2 | 423.2 | 68.7 | 66.4 | 54.5 |
| 0 0 3 | 3.4959 | 25.46 | 2 | 203.5 | 14.9 | 29.9 | 10.4 |
| 2 −1 1 | 3.4647 | 25.69 | 2 | 100.8 | 3.6 | 30.7 | 10.8 |
| 2 3 2 | 3.4364 | 25.91 | 2 | 139.3 | 6.7 | 14.4 | 2.4 |
| 2 2 3 | 3.3810 | 26.34 | 2 | 325.7 | 35.6 | 63.2 | 43.8 |
| 2 0 −2 | 3.3718 | 26.41 | 2 | 243.6 | 19.8 | 41.0 | 18.3 |
| 1 0 3 | 3.3462 | 26.62 | 2 | 291.1 | 27.8 | 44.5 | 21.3 |
| 1 −2 1 | 3.3420 | 26.65 | 2 | 334.1 | 36.5 | 70.1 | 52.6 |
| 2 2 −1 | 3.2941 | 27.05 | 2 | 302.7 | 29.1 | 42.7 | 18.9 |
| 2 1 3 | 3.2741 | 27.22 | 2 | 100.6 | 3.2 | 35.2 | 12.8 |
| −2 1 2 | 3.2663 | 27.28 | 2 | 66.5 | 1.4 | 26.3 | 7.1 |
| 3 1 0 | 3.2231 | 27.65 | 2 | 163.8 | 8.1 | 30.9 | 9.5 |
| 1 0 −3 | 3.2038 | 27.82 | 2 | 342.6 | 35.1 | 37.9 | 14.2 |
| 3 2 1 | 3.1977 | 27.88 | 2 | 455.2 | 61.6 | 78.6 | 60.6 |
| −1 2 3 | 3.1451 | 28.35 | 2 | 262.8 | 19.8 | 39.6 | 14.9 |
| 2 1 −2 | 3.1163 | 28.62 | 2 | 180.9 | 9.2 | 36.8 | 12.7 |
| 3 0 0 | 3.1023 | 28.75 | 2 | 221.6 | 13.7 | 14.9 | 2.0 |
| 3 2 2 | 3.0954 | 28.82 | 2 | 272.5 | 20.6 | 22.4 | 4.6 |
| −2 2 1 | 3.0577 | 29.18 | 2 | 469.3 | 59.4 | 80.4 | 58.3 |
| 3 1 2 | 3.0448 | 29.31 | 2 | 162.6 | 7.1 | 27.8 | 6.9 |
| 3 0 1 | 3.0298 | 29.46 | 2 | 220.5 | 12.9 | 29.4 | 7.6 |
| 0 2 −2 | 2.9983 | 29.77 | 2 | 231.9 | 13.9 | 32.4 | 9.1 |
| 2 −2 0 | 2.9906 | 29.85 | 2 | 238.7 | 14.6 | 24.0 | 5.0 |
| 1 2 −2 | 2.9687 | 30.08 | 2 | 245.5 | 15.2 | 25.1 | 5.3 |
| 1 2 4 | 2.9544 | 30.23 | 2 | 103.5 | 2.7 | 33.0 | 9.2 |
| 3 0 −1 | 2.9229 | 30.56 | 2 | 235.3 | 13.5 | 35.2 | 10.3 |
| 2 0 3 | 2.8882 | 30.94 | 2 | 273.4 | 17.8 | 61.7 | 30.7 |
| 0 2 4 | 2.8812 | 31.01 | 2 | 181.5 | 7.8 | 24.6 | 4.8 |
| 1 4 2 | 2.8760 | 31.07 | 2 | 616.5 | 89.7 | 58.6 | 27.5 |
| 3 3 2 | 2.8670 | 31.17 | 2 | 87.7 | 1.8 | 31.8 | 8.0 |
| 1 3 −1 | 2.8574 | 31.28 | 2 | 168.0 | 6.6 | 32.7 | 8.5 |
| 3 3 1 | 2.8465 | 31.40 | 2 | 153.5 | 5.4 | 32.4 | 8.2 |
| 1 4 1 | 2.7922 | 32.03 | 2 | 162.2 | 5.8 | 38.4 | 11.1 |
| 2 4 2 | 2.7866 | 32.09 | 2 | 145.2 | 4.6 | 37.3 | 10.5 |
| 3 0 2 | 2.7508 | 32.52 | 2 | 199.7 | 8.5 | 23.6 | 4.1 |
| −2 1 3 | 2.7362 | 32.70 | 2 | 67.4 | 1.0 | 33.3 | 8.1 |
| 2 0 −3 | 2.7105 | 33.02 | 2 | 296.3 | 18.2 | 18.6 | 2.5 |
| 2 4 1 | 2.6968 | 33.19 | 2 | 116.7 | 2.8 | 30.9 | 6.7 |
| 3 3 3 | 2.6910 | 33.27 | 2 | 182.7 | 6.8 | 8.3 | 0.5 |
| 2 2 −2 | 2.6843 | 33.35 | 2 | 194.4 | 7.6 | 45.5 | 14.5 |
| 3 3 0 | 2.6412 | 33.91 | 2 | 107.5 | 2.3 | 30.8 | 6.5 |
| 0 0 4 | 2.6220 | 34.17 | 2 | 313.9 | 18.9 | 19.2 | 2.5 |
| 3 0 −2 | 2.5960 | 34.52 | 2 | 263.9 | 13.1 | 20.0 | 2.6 |
| −1 2 4 | 2.5868 | 34.65 | 2 | 116.3 | 2.5 | 39.0 | 10.0 |
| −2 2 3 | 2.5665 | 34.93 | 2 | 66.5 | 0.8 | 36.1 | 8.4 |
| 3 4 2 | 2.5020 | 35.86 | 2 | 203.1 | 7.1 | 16.0 | 1.6 |
| −2 3 1 | 2.4796 | 36.20 | 2 | 107.3 | 1.9 | 36.7 | 8.1 |
| 3 3 4 | 2.4063 | 37.34 | 2 | 71.2 | 0.8 | 32.8 | 6.1 |
| 3 0 3 | 2.4004 | 37.43 | 2 | 201.2 | 6.4 | 7.7 | 0.3 |
| −1 4 2 | 2.3945 | 37.53 | 2 | 217.1 | 7.4 | 8.2 | 0.4 |
| 4 2 0 | 2.3689 | 37.95 | 2 | 79.4 | 1.0 | 33.7 | 6.3 |
| 2 0 4 | 2.3517 | 38.24 | 2 | 276.3 | 11.4 | 47.8 | 12.5 |
| 4 0 1 | 2.3039 | 39.07 | 2 | 107.7 | 1.7 | 35.0 | 6.4 |
| 1 5 2 | 2.2834 | 39.43 | 2 | 134.9 | 2.5 | 50.2 | 13.0 |
| 1 −2 3 | 2.2771 | 39.54 | 2 | 217.9 | 6.6 | 17.4 | 1.6 |
| 3 4 4 | 2.2696 | 39.68 | 2 | 261.9 | 9.5 | 58.3 | 17.4 |
| 2 2 5 | 2.2690 | 39.69 | 2 | 253.8 | 8.9 | 20.8 | 2.2 |
| 2 5 3 | 2.2657 | 39.75 | 2 | 99.4 | 1.4 | 39.8 | 8.1 |
| 3 4 0 | 2.2469 | 40.10 | 2 | 209.3 | 5.9 | 41.1 | 8.5 |
| 1 −4 0 | 2.2254 | 40.50 | 2 | 223.4 | 6.6 | 48.5 | 11.6 |
| 2 4 −1 | 2.1848 | 41.29 | 2 | 195.4 | 4.8 | 38.1 | 6.9 |
| 1 5 4 | 2.1569 | 41.85 | 2 | 109.9 | 1.5 | 45.2 | 9.5 |
| 0 5 3 | 2.1474 | 42.04 | 2 | 20.6 | 0.1 | 42.7 | 8.4 |
| 0 0 5 | 2.0976 | 43.09 | 2 | 300.3 | 10.4 | 39.9 | 7.0 |
| 4 0 −2 | 2.0766 | 43.55 | 2 | 233.6 | 6.1 | 26.0 | 2.9 |
| 1 0 5 | 2.0759 | 43.56 | 2 | 164.8 | 3.0 | 44.2 | 8.4 |
| −2 3 4 | 2.0752 | 43.58 | 2 | 130.3 | 1.9 | 44.9 | 8.7 |
| 3 0 4 | 2.0711 | 43.67 | 2 | 89.3 | 0.9 | 41.0 | 7.2 |
| 3 2 5 | 2.0709 | 43.67 | 2 | 199.6 | 4.4 | 40.6 | 7.1 |
| 3 5 1 | 2.0540 | 44.05 | 2 | 67.5 | 0.5 | 54.3 | 12.5 |
| 3 4 5 | 2.0472 | 44.21 | 2 | 258.7 | 7.3 | 32.9 | 4.6 |
| 1 −4 1 | 2.0288 | 44.63 | 2 | 238.6 | 6.0 | 32.3 | 4.3 |
| 1 0 −5 | 2.0179 | 44.88 | 2 | 43.1 | 0.2 | 37.9 | 5.9 |
| 2 5 0 | 2.0164 | 44.92 | 2 | 84.2 | 0.7 | 38.4 | 6.0 |
| −2 4 3 | 1.9973 | 45.37 | 2 | 191.8 | 3.8 | 39.4 | 6.3 |
| 4 4 0 | 1.9809 | 45.77 | 2 | 247.3 | 6.1 | 20.4 | 1.7 |
| −1 5 2 | 1.9713 | 46.00 | 2 | 139.2 | 1.9 | 55.0 | 11.9 |
| 1 2 −4 | 1.9666 | 46.12 | 2 | 111.8 | 1.2 | 41.0 | 6.6 |
| 4 2 −2 | 1.9662 | 46.13 | 2 | 179.4 | 3.2 | 46.4 | 8.4 |
| 1 4 −2 | 1.9631 | 46.21 | 2 | 246.4 | 6.0 | 29.5 | 3.4 |
| 2 0 5 | 1.9614 | 46.25 | 2 | 108.3 | 1.1 | 53.3 | 11.1 |
| −3 1 4 | 1.9584 | 46.32 | 2 | 160.4 | 2.5 | 41.7 | 6.8 |
| −1 5 3 | 1.9517 | 46.49 | 2 | 109.7 | 1.2 | 43.5 | 7.3 |
| 4 5 2 | 1.9365 | 46.88 | 2 | 145.1 | 2.0 | 61.7 | 14.5 |
| 0 2 6 | 1.9281 | 47.10 | 2 | 106.1 | 1.1 | 40.3 | 6.1 |
| 5 3 1 | 1.9268 | 47.13 | 2 | 101.6 | 1.0 | 40.8 | 6.3 |
| −3 3 3 | 1.9221 | 47.25 | 2 | 90.6 | 0.8 | 44.4 | 7.4 |
| 1 4 6 | 1.9130 | 47.49 | 2 | 342.5 | 10.8 | 28.8 | 3.1 |
| 3 5 0 | 1.9118 | 47.52 | 2 | 220.1 | 4.5 | 53.5 | 10.7 |
| 4 −2 0 | 1.9090 | 47.59 | 2 | 103.2 | 1.0 | 42.0 | 6.5 |
| −3 2 4 | 1.9012 | 47.80 | 2 | 212.4 | 4.1 | 47.7 | 8.4 |
| 0 5 5 | 1.8929 | 48.03 | 2 | 162.0 | 2.4 | 55.0 | 11.1 |
| 5 2 3 | 1.8842 | 48.26 | 2 | 140.4 | 1.8 | 43.3 | 6.8 |
| −1 5 4 | 1.8702 | 48.65 | 2 | 98.8 | 0.9 | 53.0 | 10.1 |
| 4 5 1 | 1.8685 | 48.69 | 2 | 145.2 | 1.8 | 47.1 | 7.9 |
| 2 2 −4 | 1.8680 | 48.71 | 2 | 303.2 | 8.0 | 77.3 | 21.4 |
| 5 0 1 | 1.8539 | 49.10 | 2 | 244.4 | 5.1 | 52.6 | 9.7 |
| 4 −2 1 | 1.8420 | 49.44 | 2 | 156.7 | 2.1 | 41.7 | 6.0 |
| 3 6 2 | 1.8310 | 49.76 | 2 | 212.2 | 3.7 | 52.2 | 9.4 |
| −1 2 6 | 1.8237 | 49.97 | 2 | 368.3 | 11.2 | 86.8 | 25.8 |
| 4 3 −2 | 1.8159 | 50.20 | 2 | 195.1 | 3.1 | 45.6 | 7.1 |
| 2 6 1 | 1.8116 | 50.33 | 2 | 191.3 | 3.0 | 42.2 | 6.0 |
| 1 6 1 | 1.8033 | 50.57 | 2 | 293.1 | 6.9 | 68.6 | 15.8 |
| 4 0 4 | 1.8003 | 50.66 | 2 | 189.8 | 2.9 | 55.7 | 10.4 |
| 5 3 4 | 1.7945 | 50.84 | 2 | 108.3 | 0.9 | 42.4 | 6.0 |
| 5 0 2 | 1.7919 | 50.92 | 2 | 161.7 | 2.1 | 53.2 | 9.4 |
| 2 6 5 | 1.7893 | 51.00 | 2 | 179.3 | 2.5 | 48.2 | 7.7 |
| 2 −2 4 | 1.7873 | 51.06 | 2 | 290.1 | 6.6 | 47.0 | 7.3 |
| 5 4 4 | 1.7679 | 51.66 | 2 | 231.3 | 4.1 | 44.5 | 6.4 |
| 0 6 4 | 1.7679 | 51.66 | 2 | 221.4 | 3.7 | 48.8 | 7.7 |
| 1 6 5 | 1.7663 | 51.71 | 2 | 269.8 | 5.5 | 56.3 | 10.2 |
| 5 2 4 | 1.7625 | 51.83 | 2 | 232.0 | 4.1 | 62.0 | 12.4 |
| 3 6 5 | 1.7482 | 52.29 | 2 | 312.7 | 7.2 | 56.6 | 10.2 |
| 0 0 6 | 1.7480 | 52.29 | 2 | 187.8 | 2.6 | 67.9 | 14.6 |
| 4 6 3 | 1.7396 | 52.56 | 2 | 322.2 | 7.6 | 62.6 | 12.3 |
| 1 0 6 | 1.7389 | 52.59 | 2 | 152.4 | 1.7 | 55.7 | 9.8 |
| 5 3 −1 | 1.7334 | 52.77 | 2 | 186.6 | 2.5 | 48.9 | 7.5 |
| 4 −2 2 | 1.7323 | 52.80 | 2 | 192.0 | 2.7 | 56.6 | 10.0 |
| −2 4 5 | 1.7279 | 52.95 | 2 | 204.9 | 3.0 | 44.1 | 6.0 |
| 1 4 −3 | 1.7161 | 53.34 | 2 | 259.2 | 4.8 | 68.3 | 14.3 |
| 0 2 −5 | 1.6853 | 54.40 | 2 | 162.9 | 1.8 | 53.6 | 8.6 |
| 1 4 7 | 1.6742 | 54.79 | 2 | 168.1 | 1.9 | 51.6 | 7.8 |
| −1 6 3 | 1.6715 | 54.88 | 2 | 224.8 | 3.4 | 50.9 | 7.6 |
| 1 2 7 | 1.6653 | 55.10 | 2 | 143.5 | 1.4 | 51.7 | 7.8 |

### Ordering F2-2

DFT's static cell, in P1, has a = 9.871, b = 11.500 and c = 11.843 Å, with α = 62.3°, β = 77.7° and γ = 70.7°. The thermal strain comes from the learned potential's phonons in twelve strained cells. To first order it is the elastic compliance times Σ E·γ/V, where E is a mode's energy with its zero-point part, γ its Grüneisen tensor and V the volume. At 300 K that gives 3.10%, 1.36% and 1.60% along a, b and c. The cell then has a = 10.178, b = 11.657 and c = 12.033 Å, with α = 62.6°, β = 78.1° and γ = 70.0°, which is 6.1% larger in volume. The fractional coordinates are left as DFT's.

#### Thermal motion

An atom of mass m has U = Σ E·e·e*/(m·ω²), averaged over the mesh's wave vectors and summed over the branches, where E is a mode's energy with its zero-point part and e the atom's part of its eigenvector. These come from the learned potential's harmonic phonons, on a mesh of 8×8×6. A finite mesh misses a little of the longest waves' motion. At 300 K the distinct sites have the following, in Å², with B = 8π²U for the mean.

| Element and Wyckoff letter | x | y | z | Least U | Middle | Greatest | Mean U | B |
| --- | --- | --- | --- | --- | --- | --- | --- | --- |
| H a | 0.0462 | 0.8748 | 0.0597 | 0.0364 | 0.0528 | 0.0569 | 0.0487 | 3.85 |
| H a | 0.0336 | 0.4983 | 0.0664 | 0.0332 | 0.0504 | 0.0578 | 0.0471 | 3.72 |
| H a | 0.5322 | 0.9863 | 0.1955 | 0.0622 | 0.0837 | 0.1528 | 0.0995 | 7.86 |
| H a | 0.5831 | 0.4816 | 0.4456 | 0.0618 | 0.1514 | 0.3253 | 0.1795 | 14.17 |
| H a | 0.2375 | 0.8542 | 0.6179 | 0.0497 | 0.0538 | 0.2174 | 0.1070 | 8.45 |
| H a | 0.1237 | 0.0503 | 0.9006 | 0.0329 | 0.0449 | 0.0609 | 0.0462 | 3.65 |
| H a | 0.3997 | 0.5706 | 0.0884 | 0.0531 | 0.0549 | 0.0894 | 0.0658 | 5.20 |
| H a | 0.5616 | 0.2797 | 0.4145 | 0.0549 | 0.1021 | 0.3485 | 0.1685 | 13.31 |
| H a | 0.5734 | 0.9139 | 0.8502 | 0.0465 | 0.0569 | 0.0837 | 0.0624 | 4.93 |
| H a | 0.8994 | 0.1821 | 0.9079 | 0.0377 | 0.0411 | 0.0659 | 0.0482 | 3.81 |
| H a | 0.9040 | 0.4053 | 0.9053 | 0.0332 | 0.0394 | 0.0677 | 0.0467 | 3.69 |
| H a | 0.8393 | 0.0061 | 0.0611 | 0.0312 | 0.0494 | 0.0681 | 0.0496 | 3.91 |
| H a | 0.8797 | 0.0756 | 0.3862 | 0.0433 | 0.0507 | 0.0676 | 0.0539 | 4.25 |
| H a | 0.7680 | 0.7331 | 0.5958 | 0.0451 | 0.0522 | 0.1546 | 0.0840 | 6.63 |
| H a | 0.0144 | 0.2901 | 0.0880 | 0.0352 | 0.0415 | 0.0545 | 0.0437 | 3.45 |
| H a | 0.0239 | 0.0602 | 0.0830 | 0.0319 | 0.0405 | 0.0571 | 0.0432 | 3.41 |
| H a | 0.4233 | 0.3254 | 0.6078 | 0.0431 | 0.1152 | 0.2790 | 0.1458 | 11.51 |
| H a | 0.2517 | 0.7371 | 0.3744 | 0.0412 | 0.0522 | 0.0871 | 0.0601 | 4.75 |
| H a | 0.1209 | 0.3131 | 0.7406 | 0.0411 | 0.0491 | 0.0640 | 0.0514 | 4.06 |
| H a | 0.1220 | 0.4130 | 0.9127 | 0.0316 | 0.0507 | 0.0601 | 0.0475 | 3.75 |
| H a | 0.2738 | 0.1598 | 0.9813 | 0.0336 | 0.0441 | 0.1040 | 0.0606 | 4.78 |
| H a | 0.5004 | 0.4648 | 0.8001 | 0.0473 | 0.1000 | 0.2303 | 0.1259 | 9.94 |
| H a | 0.7024 | 0.2362 | 0.5994 | 0.0684 | 0.0748 | 0.1089 | 0.0840 | 6.63 |
| H a | 0.9471 | 0.6066 | 0.8865 | 0.0350 | 0.0572 | 0.0872 | 0.0598 | 4.72 |
| H a | 0.9342 | 0.9920 | 0.8882 | 0.0318 | 0.0681 | 0.0742 | 0.0580 | 4.58 |
| H a | 0.8251 | 0.4815 | 0.0694 | 0.0339 | 0.0504 | 0.0589 | 0.0477 | 3.77 |
| H a | 0.8836 | 0.5872 | 0.3652 | 0.0372 | 0.0560 | 0.1961 | 0.0964 | 7.61 |
| H a | 0.2216 | 0.2369 | 0.3804 | 0.0422 | 0.0560 | 0.1037 | 0.0673 | 5.31 |
| Sc a | 0.0762 | 0.2348 | 0.9284 | 0.0203 | 0.0224 | 0.0301 | 0.0243 | 1.92 |
| Fe a | 0.9714 | 0.4507 | 0.9871 | 0.0214 | 0.0236 | 0.0286 | 0.0245 | 1.94 |
| Co a | 0.9793 | 0.0285 | 0.9824 | 0.0194 | 0.0262 | 0.0346 | 0.0268 | 2.11 |
| Ga a | 0.5664 | 0.3304 | 0.5168 | 0.0340 | 0.0435 | 0.0910 | 0.0562 | 4.44 |
| Cs a | 0.2368 | 0.5029 | 0.3385 | 0.0267 | 0.0479 | 0.1008 | 0.0585 | 4.62 |
| Cs a | 0.3327 | 0.3252 | 0.0916 | 0.0268 | 0.0345 | 0.0460 | 0.0358 | 2.82 |
| Cs a | 0.1762 | 0.7276 | 0.9002 | 0.0329 | 0.0357 | 0.0565 | 0.0417 | 3.29 |
| Cs a | 0.3051 | 0.0862 | 0.6574 | 0.0362 | 0.0415 | 0.0641 | 0.0473 | 3.73 |
| Cs a | 0.6253 | 0.6362 | 0.8613 | 0.0290 | 0.0324 | 0.0397 | 0.0337 | 2.66 |
| Cs a | 0.8253 | 0.4308 | 0.6546 | 0.0318 | 0.0440 | 0.0513 | 0.0424 | 3.35 |
| Cs a | 0.9227 | 0.8407 | 0.3317 | 0.0241 | 0.0368 | 0.0887 | 0.0499 | 3.94 |
| Cs a | 0.7214 | 0.2247 | 0.1582 | 0.0270 | 0.0407 | 0.0580 | 0.0419 | 3.31 |
| Cs a | 0.1896 | 0.0272 | 0.3197 | 0.0247 | 0.0439 | 0.0628 | 0.0438 | 3.46 |
| Cs a | 0.3531 | 0.8581 | 0.0890 | 0.0309 | 0.0327 | 0.0369 | 0.0335 | 2.64 |
| Cs a | 0.2190 | 0.5636 | 0.6608 | 0.0257 | 0.0340 | 0.3043 | 0.1213 | 9.58 |
| Cs a | 0.5945 | 0.1478 | 0.8885 | 0.0300 | 0.0376 | 0.0550 | 0.0409 | 3.23 |
| Cs a | 0.8509 | 0.9259 | 0.6607 | 0.0343 | 0.0480 | 0.0540 | 0.0455 | 3.59 |
| Cs a | 0.5278 | 0.7479 | 0.4664 | 0.0456 | 0.0738 | 0.1697 | 0.0963 | 7.61 |
| Cs a | 0.9059 | 0.3445 | 0.3341 | 0.0245 | 0.0326 | 0.0614 | 0.0395 | 3.12 |
| Cs a | 0.7908 | 0.7530 | 0.0865 | 0.0311 | 0.0422 | 0.0553 | 0.0429 | 3.38 |

| T (K) | Mean U of H | Mean U of Sc | Mean U of Fe | Mean U of Co | Mean U of Ga | Mean U of Cs |
| --- | --- | --- | --- | --- | --- | --- |
| 0 | 0.0289 | 0.0028 | 0.0028 | 0.0027 | 0.0043 | 0.0032 |
| 100 | 0.0407 | 0.0088 | 0.0087 | 0.0095 | 0.0192 | 0.0172 |
| 200 | 0.0568 | 0.0164 | 0.0165 | 0.0180 | 0.0376 | 0.0340 |
| 300 | 0.0750 | 0.0243 | 0.0245 | 0.0268 | 0.0562 | 0.0509 |
| 400 | 0.0942 | 0.0322 | 0.0326 | 0.0355 | 0.0748 | 0.0678 |
| 600 | 0.1344 | 0.0481 | 0.0487 | 0.0532 | 0.1121 | 0.1017 |
| 900 | 0.1966 | 0.0721 | 0.0729 | 0.0797 | 0.1681 | 0.1525 |

#### The strongest X-ray line, worked through

For 0 2 3, d = 3.7336 Å, so 2θ = 23.81° and sin θ/λ = 0.1339 per Å. Each element's sum is over its atoms in the calculated cell of 48, and holds their phases and thermal factors.

| Element | f (electrons) | Sum, real part | Imaginary part |
| --- | --- | --- | --- |
| H | 0.76 | −4.709 | 3.495 |
| Sc | 17.17 | −0.029 | 0.966 |
| Fe | 22.41 | 0.629 | −0.733 |
| Co | 23.49 | 0.966 | 0.026 |
| Ga | 27.39 | 0.226 | 0.909 |
| Cs | 48.38 | 8.787 | −4.491 |

Adding f times each sum gives |F| = 501.0 electrons. The line's strength is |F|² times the number of equivalent reflections, 2, times the Lorentz and polarisation factor (1 + cos²2θ)/(sin²θ·cos θ) = 44.1. Neutrons have the same form without the factor 1 + cos²2θ.

#### Lines

From 2θ = 3.1° to 70°, 568 distinct reflections reach 1% of the strongest for X-rays or for neutrons. These are the 150 strongest. Reflections that overlap are listed apart.

| h k l | d (Å) | 2θ (°) | Equivalents | X-ray F (electrons) | X-ray strength (strongest = 100) | Neutron F (fm) | Neutron strength (strongest = 100) |
| --- | --- | --- | --- | --- | --- | --- | --- |
| 0 0 1 | 10.6651 | 8.28 | 2 | 60.7 | 12.6 | 3.8 | 1.3 |
| 0 1 1 | 9.5577 | 9.25 | 2 | 28.8 | 2.3 | 8.7 | 5.6 |
| 1 0 1 | 7.3305 | 12.06 | 2 | 54.4 | 4.8 | 12.6 | 6.9 |
| 0 1 −1 | 6.0908 | 14.53 | 2 | 72.5 | 5.8 | 3.3 | 0.3 |
| 1 2 1 | 5.6608 | 15.64 | 2 | 38.3 | 1.4 | 16.7 | 7.3 |
| 0 2 1 | 5.4700 | 16.19 | 2 | 35.0 | 1.1 | 17.0 | 7.0 |
| 2 1 1 | 4.9691 | 17.84 | 2 | 39.6 | 1.1 | 20.8 | 8.7 |
| 0 2 0 | 4.9606 | 17.87 | 2 | 87.8 | 5.6 | 27.1 | 14.7 |
| 2 0 0 | 4.7728 | 18.58 | 2 | 183.9 | 22.6 | 19.0 | 6.7 |
| 1 0 −2 | 4.5429 | 19.52 | 2 | 117.1 | 8.3 | 23.3 | 9.1 |
| 2 0 −1 | 4.2638 | 20.82 | 2 | 127.6 | 8.6 | 30.7 | 13.9 |
| −1 2 1 | 4.1672 | 21.30 | 2 | 125.2 | 7.9 | 22.6 | 7.2 |
| 2 2 2 | 4.1172 | 21.57 | 2 | 181.5 | 16.1 | 27.1 | 10.2 |
| 2 2 0 | 4.0665 | 21.84 | 2 | 383.6 | 70.3 | 86.0 | 100.0 |
| 2 1 −1 | 4.0444 | 21.96 | 2 | 170.7 | 13.7 | 36.9 | 18.2 |
| 1 −2 0 | 3.9638 | 22.41 | 2 | 301.9 | 41.2 | 44.3 | 25.2 |
| 0 1 3 | 3.9142 | 22.70 | 2 | 74.7 | 2.5 | 21.9 | 6.0 |
| 0 2 −1 | 3.9092 | 22.73 | 2 | 339.4 | 50.6 | 76.7 | 73.5 |
| 1 2 −1 | 3.9062 | 22.75 | 2 | 375.0 | 61.7 | 58.0 | 41.9 |
| 1 1 3 | 3.8703 | 22.96 | 2 | 137.5 | 8.1 | 15.8 | 3.0 |
| 1 2 3 | 3.8573 | 23.04 | 2 | 393.3 | 66.1 | 84.7 | 87.4 |
| 1 3 1 | 3.8353 | 23.17 | 2 | 192.7 | 15.7 | 24.9 | 7.5 |
| 1 1 −2 | 3.8178 | 23.28 | 2 | 100.0 | 4.2 | 27.7 | 9.2 |
| −1 2 2 | 3.8039 | 23.37 | 2 | 285.5 | 33.8 | 65.5 | 50.8 |
| −2 1 1 | 3.8016 | 23.38 | 2 | 190.9 | 15.1 | 27.3 | 8.8 |
| 0 2 3 | 3.7336 | 23.81 | 2 | 501.0 | 100.0 | 79.2 | 71.6 |
| 2 0 2 | 3.6652 | 24.26 | 2 | 433.7 | 72.0 | 65.7 | 47.6 |
| 0 0 3 | 3.5550 | 25.03 | 2 | 212.2 | 16.2 | 31.1 | 10.1 |
| 2 −1 1 | 3.5229 | 25.26 | 2 | 109.8 | 4.2 | 31.1 | 9.8 |
| 2 3 2 | 3.4975 | 25.45 | 2 | 144.7 | 7.3 | 19.9 | 4.0 |
| 2 0 −2 | 3.4566 | 25.75 | 2 | 257.3 | 22.4 | 40.5 | 16.1 |
| 2 2 3 | 3.4375 | 25.90 | 2 | 334.0 | 37.3 | 67.6 | 44.4 |
| 1 0 3 | 3.3976 | 26.21 | 2 | 275.5 | 24.7 | 42.8 | 17.5 |
| 1 −2 1 | 3.3847 | 26.31 | 2 | 355.4 | 40.8 | 70.0 | 46.2 |
| 2 2 −1 | 3.3790 | 26.36 | 2 | 287.9 | 26.7 | 37.3 | 13.1 |
| 3 1 1 | 3.3672 | 26.45 | 2 | 44.1 | 0.6 | 25.6 | 6.1 |
| 2 1 3 | 3.3297 | 26.75 | 2 | 110.2 | 3.8 | 35.1 | 11.2 |
| 3 1 0 | 3.3171 | 26.86 | 2 | 170.1 | 9.0 | 40.9 | 15.2 |
| 3 2 1 | 3.2858 | 27.12 | 2 | 466.5 | 65.9 | 79.9 | 56.8 |
| 1 0 −3 | 3.2691 | 27.26 | 2 | 343.3 | 35.3 | 38.4 | 13.0 |
| 2 1 −2 | 3.1972 | 27.88 | 2 | 168.3 | 8.1 | 48.3 | 19.7 |
| −1 2 3 | 3.1909 | 27.94 | 2 | 254.4 | 18.4 | 41.7 | 14.6 |
| 0 3 3 | 3.1859 | 27.98 | 2 | 53.1 | 0.8 | 26.8 | 6.0 |
| 3 0 0 | 3.1819 | 28.02 | 2 | 235.3 | 15.7 | 16.0 | 2.1 |
| 3 2 2 | 3.1699 | 28.13 | 2 | 255.9 | 18.4 | 17.2 | 2.4 |
| 3 1 2 | 3.1144 | 28.64 | 2 | 159.6 | 6.9 | 37.4 | 11.3 |
| −2 2 1 | 3.1054 | 28.72 | 2 | 492.3 | 65.0 | 82.2 | 53.9 |
| 3 0 1 | 3.0995 | 28.78 | 2 | 233.9 | 14.6 | 28.4 | 6.4 |
| 0 2 −2 | 3.0454 | 29.30 | 2 | 226.0 | 13.1 | 36.7 | 10.4 |
| 2 −2 0 | 3.0344 | 29.41 | 2 | 223.2 | 12.7 | 21.2 | 3.4 |
| 1 2 −2 | 3.0278 | 29.48 | 2 | 251.3 | 16.0 | 27.8 | 5.9 |
| 3 0 −1 | 3.0010 | 29.75 | 2 | 228.5 | 13.0 | 34.6 | 8.9 |
| 3 1 −1 | 2.9995 | 29.76 | 2 | 89.4 | 2.0 | 33.5 | 8.4 |
| 1 2 4 | 2.9936 | 29.82 | 2 | 107.0 | 2.8 | 28.4 | 6.0 |
| 2 0 3 | 2.9351 | 30.43 | 2 | 287.9 | 19.6 | 63.4 | 28.8 |
| 0 2 4 | 2.9202 | 30.59 | 2 | 187.9 | 8.3 | 26.0 | 4.8 |
| 3 3 1 | 2.9189 | 30.60 | 2 | 157.1 | 5.8 | 22.3 | 3.5 |
| 1 4 2 | 2.9076 | 30.72 | 2 | 626.8 | 91.2 | 58.8 | 24.3 |
| 1 3 −1 | 2.9071 | 30.73 | 2 | 165.3 | 6.3 | 23.4 | 3.8 |
| 1 1 −3 | 2.8662 | 31.18 | 2 | 75.4 | 1.3 | 31.3 | 6.7 |
| 1 3 4 | 2.8358 | 31.52 | 2 | 51.1 | 0.6 | 29.3 | 5.7 |
| 2 4 2 | 2.8304 | 31.58 | 2 | 126.0 | 3.5 | 35.5 | 8.4 |
| 1 4 1 | 2.8275 | 31.62 | 2 | 157.3 | 5.4 | 37.4 | 9.3 |
| 3 0 2 | 2.8061 | 31.87 | 2 | 193.2 | 8.0 | 23.2 | 3.5 |
| 2 0 −3 | 2.7739 | 32.25 | 2 | 314.3 | 20.7 | 17.5 | 2.0 |
| 2 2 −2 | 2.7495 | 32.54 | 2 | 182.1 | 6.8 | 49.4 | 15.4 |
| 3 3 3 | 2.7448 | 32.60 | 2 | 185.4 | 7.0 | 4.7 | 0.1 |
| −1 1 4 | 2.6685 | 33.56 | 2 | 171.2 | 5.6 | 11.2 | 0.8 |
| 0 0 4 | 2.6663 | 33.58 | 2 | 317.8 | 19.3 | 20.7 | 2.6 |
| 3 0 −2 | 2.6642 | 33.61 | 2 | 267.2 | 13.6 | 19.9 | 2.3 |
| −1 2 4 | 2.6270 | 34.10 | 2 | 116.7 | 2.5 | 36.9 | 7.9 |
| −2 2 3 | 2.6114 | 34.31 | 2 | 66.2 | 0.8 | 33.8 | 6.5 |
| 3 4 2 | 2.5539 | 35.11 | 2 | 206.5 | 7.4 | 2.8 | 0.0 |
| 4 1 1 | 2.5170 | 35.64 | 2 | 190.7 | 6.1 | 24.9 | 3.3 |
| −2 3 1 | 2.5116 | 35.72 | 2 | 89.9 | 1.4 | 43.0 | 9.8 |
| 4 1 0 | 2.4869 | 36.09 | 2 | 89.3 | 1.3 | 36.4 | 6.9 |
| 4 2 0 | 2.4390 | 36.82 | 2 | 85.9 | 1.2 | 33.3 | 5.6 |
| −1 3 4 | 2.4275 | 37.00 | 2 | 175.5 | 4.8 | 35.0 | 6.1 |
| −1 4 2 | 2.4180 | 37.15 | 2 | 222.1 | 7.6 | 19.5 | 1.9 |
| 2 0 4 | 2.3883 | 37.63 | 2 | 270.0 | 10.9 | 45.7 | 10.1 |
| 1 −2 3 | 2.3105 | 38.95 | 2 | 220.6 | 6.7 | 20.7 | 1.9 |
| 1 5 2 | 2.3082 | 38.99 | 2 | 135.9 | 2.6 | 51.6 | 12.1 |
| 3 4 4 | 2.3073 | 39.01 | 2 | 264.8 | 9.7 | 51.6 | 12.0 |
| 3 0 −3 | 2.3044 | 39.06 | 2 | 201.0 | 5.6 | 21.9 | 2.2 |
| 2 2 5 | 2.3023 | 39.09 | 2 | 244.2 | 8.2 | 15.4 | 1.1 |
| 2 5 3 | 2.2951 | 39.22 | 2 | 84.0 | 1.0 | 38.8 | 6.8 |
| 1 4 −1 | 2.2856 | 39.39 | 2 | 206.6 | 5.8 | 22.3 | 2.2 |
| 1 −4 0 | 2.2496 | 40.05 | 2 | 240.9 | 7.5 | 55.8 | 13.4 |
| 4 0 2 | 2.2277 | 40.46 | 2 | 208.8 | 5.5 | 2.6 | 0.0 |
| 4 1 3 | 2.2199 | 40.61 | 2 | 88.3 | 1.0 | 38.4 | 6.2 |
| 1 5 4 | 2.1778 | 41.43 | 2 | 110.9 | 1.5 | 46.5 | 8.8 |
| 0 5 3 | 2.1665 | 41.65 | 2 | 29.8 | 0.1 | 43.9 | 7.8 |
| −1 4 4 | 2.1576 | 41.84 | 2 | 193.5 | 4.4 | 39.0 | 6.1 |
| 0 0 5 | 2.1330 | 42.34 | 2 | 292.7 | 9.8 | 36.6 | 5.2 |
| 4 0 −2 | 2.1319 | 42.36 | 2 | 229.2 | 6.0 | 25.6 | 2.6 |
| 1 0 5 | 2.1083 | 42.86 | 2 | 174.8 | 3.4 | 44.7 | 7.6 |
| −2 3 4 | 2.1068 | 42.89 | 2 | 121.3 | 1.6 | 38.4 | 5.6 |
| 3 0 4 | 2.1056 | 42.92 | 2 | 110.8 | 1.4 | 40.4 | 6.2 |
| 3 2 5 | 2.1049 | 42.93 | 2 | 210.0 | 4.9 | 42.7 | 7.0 |
| 3 5 1 | 2.0951 | 43.14 | 2 | 83.0 | 0.8 | 56.6 | 12.1 |
| 3 4 5 | 2.0785 | 43.51 | 2 | 258.9 | 7.2 | 35.1 | 4.6 |
| −2 4 1 | 2.0687 | 43.72 | 2 | 137.8 | 2.0 | 41.1 | 6.2 |
| 1 0 −5 | 2.0561 | 44.00 | 2 | 51.5 | 0.3 | 39.7 | 5.8 |
| 1 −4 1 | 2.0531 | 44.07 | 2 | 265.6 | 7.4 | 34.0 | 4.2 |
| 2 5 0 | 2.0510 | 44.12 | 2 | 97.8 | 1.0 | 40.1 | 5.9 |
| −3 3 2 | 2.0479 | 44.19 | 2 | 93.3 | 0.9 | 43.0 | 6.7 |
| 4 4 0 | 2.0333 | 44.52 | 2 | 252.4 | 6.5 | 13.3 | 0.6 |
| 4 2 −2 | 2.0222 | 44.78 | 2 | 204.5 | 4.2 | 48.7 | 8.4 |
| −2 4 3 | 2.0220 | 44.79 | 2 | 178.3 | 3.2 | 44.0 | 6.9 |
| 1 2 −4 | 2.0044 | 45.20 | 2 | 120.8 | 1.4 | 43.3 | 6.5 |
| 1 4 −2 | 1.9961 | 45.40 | 2 | 244.3 | 5.9 | 19.7 | 1.3 |
| 2 0 5 | 1.9916 | 45.51 | 2 | 120.3 | 1.4 | 56.0 | 10.8 |
| −1 5 2 | 1.9901 | 45.54 | 2 | 115.6 | 1.3 | 49.8 | 8.6 |
| 5 3 1 | 1.9820 | 45.74 | 2 | 98.0 | 0.9 | 45.4 | 7.0 |
| 4 5 2 | 1.9798 | 45.79 | 2 | 166.6 | 2.7 | 67.0 | 15.3 |
| 0 2 6 | 1.9571 | 46.36 | 2 | 123.7 | 1.4 | 42.8 | 6.1 |
| 3 5 0 | 1.9517 | 46.49 | 2 | 214.9 | 4.3 | 55.5 | 10.2 |
| 4 −2 0 | 1.9449 | 46.66 | 2 | 98.7 | 0.9 | 42.0 | 5.8 |
| −3 2 4 | 1.9388 | 46.82 | 2 | 229.0 | 4.8 | 50.7 | 8.4 |
| 1 4 6 | 1.9356 | 46.90 | 2 | 347.3 | 11.0 | 35.7 | 4.2 |
| 4 5 1 | 1.9125 | 47.50 | 2 | 146.5 | 1.9 | 49.1 | 7.7 |
| 0 5 5 | 1.9115 | 47.53 | 2 | 152.4 | 2.1 | 50.1 | 8.0 |
| 2 2 −4 | 1.9089 | 47.60 | 2 | 323.1 | 9.2 | 78.7 | 19.8 |
| 5 3 0 | 1.9050 | 47.70 | 2 | 91.7 | 0.7 | 43.8 | 6.1 |
| 5 0 1 | 1.8987 | 47.87 | 2 | 250.0 | 5.4 | 52.1 | 8.6 |
| −1 5 4 | 1.8890 | 48.13 | 2 | 103.5 | 0.9 | 51.0 | 8.1 |
| 4 3 −2 | 1.8657 | 48.77 | 2 | 199.2 | 3.3 | 46.8 | 6.7 |
| 3 6 2 | 1.8621 | 48.87 | 2 | 226.5 | 4.3 | 56.9 | 9.9 |
| −1 2 6 | 1.8536 | 49.11 | 2 | 377.8 | 11.7 | 88.5 | 23.7 |
| 4 0 4 | 1.8326 | 49.71 | 2 | 182.7 | 2.7 | 53.6 | 8.5 |
| 5 0 2 | 1.8320 | 49.73 | 2 | 164.5 | 2.2 | 54.9 | 8.9 |
| 1 6 1 | 1.8250 | 49.93 | 2 | 275.6 | 6.0 | 65.5 | 12.6 |
| 2 −2 4 | 1.8135 | 50.27 | 2 | 278.5 | 6.0 | 42.8 | 5.3 |
| 0 6 2 | 1.8111 | 50.34 | 2 | 199.8 | 3.1 | 46.4 | 6.3 |
| 2 6 5 | 1.8091 | 50.40 | 2 | 191.2 | 2.8 | 53.2 | 8.2 |
| 5 2 4 | 1.8009 | 50.65 | 2 | 251.5 | 4.8 | 66.4 | 12.7 |
| 5 3 −1 | 1.7842 | 51.16 | 2 | 179.8 | 2.4 | 53.4 | 8.1 |
| 0 6 4 | 1.7837 | 51.17 | 2 | 228.9 | 3.9 | 45.7 | 5.9 |
| 1 6 5 | 1.7832 | 51.19 | 2 | 270.1 | 5.5 | 57.3 | 9.3 |
| 0 0 6 | 1.7775 | 51.36 | 2 | 175.1 | 2.3 | 64.7 | 11.8 |
| 4 6 3 | 1.7730 | 51.50 | 2 | 324.8 | 7.8 | 59.5 | 9.9 |
| 3 6 5 | 1.7718 | 51.54 | 2 | 316.5 | 7.4 | 62.6 | 10.9 |
| 1 0 6 | 1.7663 | 51.71 | 2 | 158.2 | 1.8 | 57.6 | 9.2 |
| 4 −2 2 | 1.7615 | 51.86 | 2 | 228.4 | 3.8 | 61.4 | 10.4 |
| 1 4 −3 | 1.7458 | 52.37 | 2 | 263.7 | 4.9 | 63.3 | 10.9 |
| 5 0 3 | 1.7248 | 53.05 | 2 | 67.7 | 0.3 | 46.4 | 5.7 |
| 0 2 −5 | 1.7138 | 53.42 | 2 | 140.4 | 1.3 | 53.1 | 7.4 |
| 1 4 7 | 1.6951 | 54.06 | 2 | 166.6 | 1.8 | 55.8 | 8.1 |
| 1 2 7 | 1.6898 | 54.24 | 2 | 137.4 | 1.2 | 50.4 | 6.5 |
| −1 6 3 | 1.6871 | 54.33 | 2 | 253.4 | 4.2 | 53.6 | 7.4 |

### Limits

As a test, six supercells were drawn from the harmonic phonons' own distribution of displacements, with zero-point motion. This is the rms force that the harmonic constants miss in them, as a share of the whole, at the first of 100, 300 and 600 K where it passes 40%. The test's supercell is smaller than the phonons', and has harmonic constants of its own. A large share need not shift an element's mean frequency much.

| T (K) | All atoms of ordering F2-1 | H | Sc | Fe | Co | Ga | Cs |
| --- | --- | --- | --- | --- | --- | --- | --- |
| 100 | 39% | 38% | 39% | 34% | 38% | 45% | 43% |
| 300 | 44% | 45% | 40% | 39% | 35% | 57% | 51% |

| T (K) | All atoms of ordering F2-2 | H | Sc | Fe | Co | Ga | Cs |
| --- | --- | --- | --- | --- | --- | --- | --- |
| 100 | 37% | 36% | 38% | 35% | 38% | 38% | 42% |
| 300 | 48% | 49% | 43% | 42% | 42% | 52% | 53% |

Texture, absorption, anomalous scattering and diffuse scattering are left out. No thermal expansion could be calculated for ordering F2-1, so its cell is the static one, and a warm sample's lines would shift. Each ordering is periodic, so lines that come only from its order would be weaker, broader or absent in a disordered sample. The neutron pattern is the nuclei's alone, with no magnetic lines. With the force constants interpolated between the supercell's own wave vectors, ordering F2-1 has imaginary modes down to 0.22i THz, which are left out of any sum that meets them. At q = (1/2, 1/2, 0) in the conventional cell's reciprocal axes, interpolation gives 0.22i THz, and a supercell that holds that wave vector gives 0.20i THz. So the potential has a weak instability there, and values that hang on the lowest modes are unsure. In ordering F2-1 44% of the rms force at 300 K isn't harmonic, so its values at that temperature and above are rough. For Ga in ordering F2-1 45% of the rms force isn't harmonic at 100 K, so that element's motion is rough from there. In ordering F2-2 48% of the rms force at 300 K isn't harmonic, so its values at that temperature and above are rough. For Cs in ordering F2-2 42% of the rms force isn't harmonic at 100 K, so that element's motion is rough from there. No separate long-range electric term is added to the phonons, so the splitting of longitudinal from transverse optical modes is missing at Γ and rough near it. Ordinary hydrogen gives neutrons a large incoherent background, and the deuteride's strengths would differ. Fluorescence from Co and Fe would raise the background at this wavelength (copper Kα₁).

Further known sources of error: an incomplete relaxation.

## Local structure and the atoms' vibrations of polymorph F2

The phonons here are calculated in the learned interatomic potential that was used for the structure search.

Total scattering and X-ray absorption fine structure see distances between atoms, blurred by vibration. Neighbours tend to move together, so the blur is less than their separate motions would give. For two atoms joined by the unit vector d, the mean square relative displacement is σ² = d·U₁·d + d·U₂·d − 2⟨(d·u₁)(d·u₂)⟩, where U is an atom's own mean square displacement and the last term is summed over all the phonons with their phases.

Polymorph F2 is an ensemble of orderings. This covers ordering F2-1 (P1, 48 atoms) and ordering F2-2 (P1, 48 atoms), which stand for 64% and 36% of its weight at 300 K, each for itself and for any uncalculated orderings that are assigned to it.

### Ordering F2-1

The phonons are the learned potential's, from a supercell of 1920 atoms and a mesh of 8×8×6 wave vectors. Distances are those of its static structure, with no thermal expansion.

#### Near contacts

Each row is a set of contacts that symmetry makes equal, in the first shell of its two elements. Two elements are listed if their shortest distance is within 1.25 times the larger of their nearest-neighbour distances. A shell ends at the widest gap in their distances that begins within 1.35 times the shortest. σ² is in Å². The last column is the share of the two atoms' separate motion at 300 K that their moving together removes.

| Pair | Length (Å) | In the primitive cell | σ² at 20 K | σ² at 100 K | σ² at 200 K | σ² at 300 K | σ² at 450 K | σ² at 600 K | Correlation |
| --- | --- | --- | --- | --- | --- | --- | --- | --- | --- |
| Sc–H | 1.957 | 1 | 0.0135 | 0.0136 | 0.0136 | 0.0138 | 0.0144 | 0.0154 | 78% |
| Sc–H | 1.979 | 1 | 0.0146 | 0.0147 | 0.0147 | 0.0149 | 0.0157 | 0.0170 | 79% |
| Sc–H | 2.079 | 1 | 0.0173 | 0.0173 | 0.0176 | 0.0181 | 0.0197 | 0.0221 | 73% |
| Sc–H | 2.105 | 1 | 0.0174 | 0.0175 | 0.0178 | 0.0184 | 0.0202 | 0.0228 | 72% |
| Sc–H | 2.116 | 1 | 0.0197 | 0.0198 | 0.0202 | 0.0212 | 0.0239 | 0.0275 | 65% |
| Sc–H | 2.154 | 1 | 0.0204 | 0.0206 | 0.0212 | 0.0225 | 0.0257 | 0.0299 | 65% |
| Sc–H | 2.155 | 1 | 0.0193 | 0.0194 | 0.0199 | 0.0209 | 0.0235 | 0.0271 | 66% |
| Sc–H | 2.201 | 1 | 0.0233 | 0.0236 | 0.0245 | 0.0266 | 0.0313 | 0.0372 | 62% |
| Fe–H | 1.579 | 1 | 0.0101 | 0.0101 | 0.0101 | 0.0102 | 0.0104 | 0.0107 | 83% |
| Fe–H | 1.598 | 1 | 0.0109 | 0.0110 | 0.0110 | 0.0110 | 0.0112 | 0.0116 | 80% |
| Fe–H | 1.601 | 1 | 0.0109 | 0.0110 | 0.0110 | 0.0111 | 0.0113 | 0.0118 | 86% |
| Fe–H | 1.625 | 1 | 0.0108 | 0.0108 | 0.0109 | 0.0109 | 0.0112 | 0.0116 | 86% |
| Fe–H | 1.629 | 1 | 0.0107 | 0.0107 | 0.0108 | 0.0108 | 0.0111 | 0.0115 | 82% |
| Fe–H | 1.634 | 1 | 0.0112 | 0.0112 | 0.0112 | 0.0113 | 0.0115 | 0.0120 | 80% |
| Co–H | 1.546 | 1 | 0.0103 | 0.0103 | 0.0103 | 0.0103 | 0.0105 | 0.0108 | 81% |
| Co–H | 1.547 | 1 | 0.0102 | 0.0102 | 0.0102 | 0.0102 | 0.0103 | 0.0106 | 82% |
| Co–H | 1.550 | 1 | 0.0104 | 0.0104 | 0.0104 | 0.0104 | 0.0106 | 0.0109 | 83% |
| Co–H | 1.560 | 1 | 0.0100 | 0.0100 | 0.0100 | 0.0101 | 0.0102 | 0.0106 | 82% |
| Co–H | 1.582 | 1 | 0.0106 | 0.0106 | 0.0106 | 0.0107 | 0.0109 | 0.0113 | 81% |
| Co–H | 1.589 | 1 | 0.0108 | 0.0108 | 0.0108 | 0.0109 | 0.0111 | 0.0115 | 82% |
| Ga–H | 1.591 | 1 | 0.0095 | 0.0095 | 0.0095 | 0.0095 | 0.0096 | 0.0099 | 91% |
| Ga–H | 1.591 | 1 | 0.0094 | 0.0094 | 0.0094 | 0.0095 | 0.0096 | 0.0098 | 90% |
| Ga–H | 1.594 | 1 | 0.0095 | 0.0095 | 0.0095 | 0.0096 | 0.0097 | 0.0100 | 94% |
| Ga–H | 1.602 | 1 | 0.0097 | 0.0097 | 0.0097 | 0.0098 | 0.0099 | 0.0102 | 93% |
| Cs–H | 2.800 | 1 | 0.0183 | 0.0203 | 0.0238 | 0.0280 | 0.0352 | 0.0431 | 61% |
| Cs–H | 2.861 | 1 | 0.0236 | 0.0256 | 0.0294 | 0.0344 | 0.0434 | 0.0535 | 59% |
| Cs–H | 2.883 | 1 | 0.0256 | 0.0272 | 0.0301 | 0.0342 | 0.0424 | 0.0519 | 62% |
| Cs–H | 2.889 | 1 | 0.0226 | 0.0242 | 0.0268 | 0.0302 | 0.0369 | 0.0447 | 52% |
| Cs–H | 2.890 | 1 | 0.0230 | 0.0247 | 0.0275 | 0.0312 | 0.0384 | 0.0466 | 52% |
| Cs–H | 2.894 | 1 | 0.0265 | 0.0289 | 0.0330 | 0.0385 | 0.0487 | 0.0603 | 65% |
| Cs–H | 2.902 | 1 | 0.0287 | 0.0301 | 0.0331 | 0.0380 | 0.0476 | 0.0587 | 67% |
| Cs–H | 2.904 | 1 | 0.0247 | 0.0268 | 0.0308 | 0.0361 | 0.0457 | 0.0564 | 54% |
| Cs–H | 2.912 | 1 | 0.0251 | 0.0280 | 0.0332 | 0.0398 | 0.0515 | 0.0643 | 57% |
| Cs–H | 2.915 | 1 | 0.0249 | 0.0267 | 0.0296 | 0.0337 | 0.0418 | 0.0511 | 56% |
| Cs–H | 2.917 | 1 | 0.0237 | 0.0264 | 0.0312 | 0.0371 | 0.0475 | 0.0589 | 56% |
| Cs–H | 2.928 | 1 | 0.0265 | 0.0288 | 0.0326 | 0.0377 | 0.0475 | 0.0587 | 63% |
| Cs–H | 2.935 | 1 | 0.0257 | 0.0273 | 0.0301 | 0.0342 | 0.0423 | 0.0518 | 51% |
| Cs–H | 2.939 | 1 | 0.0251 | 0.0272 | 0.0308 | 0.0355 | 0.0444 | 0.0546 | 54% |
| Cs–H | 2.944 | 1 | 0.0240 | 0.0268 | 0.0319 | 0.0381 | 0.0488 | 0.0607 | 61% |
| Cs–H | 2.946 | 1 | 0.0254 | 0.0275 | 0.0310 | 0.0357 | 0.0447 | 0.0550 | 49% |
| Cs–H | 2.947 | 1 | 0.0256 | 0.0274 | 0.0306 | 0.0351 | 0.0437 | 0.0536 | 50% |
| Cs–H | 2.951 | 1 | 0.0280 | 0.0316 | 0.0379 | 0.0461 | 0.0605 | 0.0762 | 60% |
| Cs–H | 2.953 | 1 | 0.0254 | 0.0273 | 0.0305 | 0.0349 | 0.0434 | 0.0533 | 50% |
| Cs–H | 2.954 | 1 | 0.0248 | 0.0280 | 0.0336 | 0.0405 | 0.0525 | 0.0656 | 50% |
| Cs–H | 2.956 | 1 | 0.0188 | 0.0246 | 0.0337 | 0.0434 | 0.0588 | 0.0748 | 46% |
| Cs–H | 2.956 | 1 | 0.0254 | 0.0280 | 0.0329 | 0.0390 | 0.0499 | 0.0620 | 55% |
| Cs–H | 2.958 | 1 | 0.0333 | 0.0346 | 0.0381 | 0.0445 | 0.0570 | 0.0711 | 68% |
| Cs–H | 2.958 | 1 | 0.0298 | 0.0315 | 0.0354 | 0.0415 | 0.0529 | 0.0659 | 61% |
| Cs–H | 2.959 | 1 | 0.0261 | 0.0283 | 0.0328 | 0.0387 | 0.0494 | 0.0613 | 53% |
| Cs–H | 2.963 | 1 | 0.0281 | 0.0294 | 0.0321 | 0.0364 | 0.0454 | 0.0557 | 56% |
| Cs–H | 2.973 | 1 | 0.0258 | 0.0288 | 0.0339 | 0.0403 | 0.0518 | 0.0645 | 55% |
| Cs–H | 2.992 | 1 | 0.0271 | 0.0293 | 0.0332 | 0.0386 | 0.0488 | 0.0603 | 53% |
| Cs–H | 2.994 | 1 | 0.0333 | 0.0349 | 0.0390 | 0.0459 | 0.0591 | 0.0740 | 69% |
| Cs–H | 2.998 | 1 | 0.0307 | 0.0338 | 0.0396 | 0.0477 | 0.0622 | 0.0782 | 62% |
| Cs–H | 2.999 | 1 | 0.0339 | 0.0384 | 0.0464 | 0.0572 | 0.0762 | 0.0968 | 71% |
| Cs–H | 3.002 | 1 | 0.0267 | 0.0290 | 0.0329 | 0.0382 | 0.0483 | 0.0597 | 50% |
| Cs–H | 3.004 | 1 | 0.0248 | 0.0333 | 0.0494 | 0.0670 | 0.0943 | 0.1221 | 66% |
| Cs–H | 3.005 | 1 | 0.0306 | 0.0328 | 0.0381 | 0.0456 | 0.0592 | 0.0743 | 56% |
| Cs–H | 3.006 | 1 | 0.0271 | 0.0297 | 0.0341 | 0.0399 | 0.0508 | 0.0630 | 57% |
| Cs–H | 3.015 | 1 | 0.0196 | 0.0240 | 0.0308 | 0.0381 | 0.0499 | 0.0624 | 48% |
| Cs–H | 3.016 | 1 | 0.0200 | 0.0250 | 0.0334 | 0.0428 | 0.0577 | 0.0732 | 54% |
| Cs–H | 3.018 | 1 | 0.0273 | 0.0298 | 0.0343 | 0.0402 | 0.0512 | 0.0635 | 56% |
| Cs–H | 3.022 | 1 | 0.0257 | 0.0298 | 0.0369 | 0.0454 | 0.0599 | 0.0755 | 47% |
| Cs–H | 3.026 | 1 | 0.0268 | 0.0297 | 0.0355 | 0.0427 | 0.0555 | 0.0694 | 50% |
| Cs–H | 3.028 | 1 | 0.0299 | 0.0348 | 0.0424 | 0.0519 | 0.0686 | 0.0867 | 49% |
| Cs–H | 3.028 | 1 | 0.0288 | 0.0310 | 0.0349 | 0.0407 | 0.0518 | 0.0643 | 49% |
| Cs–H | 3.036 | 1 | 0.0271 | 0.0314 | 0.0390 | 0.0480 | 0.0634 | 0.0800 | 49% |
| Cs–H | 3.037 | 1 | 0.0310 | 0.0336 | 0.0385 | 0.0457 | 0.0590 | 0.0739 | 50% |
| Cs–H | 3.046 | 1 | 0.0298 | 0.0319 | 0.0359 | 0.0418 | 0.0533 | 0.0663 | 47% |
| Cs–H | 3.047 | 1 | 0.0271 | 0.0320 | 0.0403 | 0.0501 | 0.0665 | 0.0842 | 49% |
| Cs–H | 3.054 | 1 | 0.0280 | 0.0309 | 0.0366 | 0.0440 | 0.0573 | 0.0718 | 42% |
| Cs–H | 3.056 | 1 | 0.0340 | 0.0369 | 0.0432 | 0.0523 | 0.0688 | 0.0868 | 62% |
| Cs–H | 3.064 | 1 | 0.0280 | 0.0318 | 0.0378 | 0.0455 | 0.0591 | 0.0741 | 50% |
| Cs–H | 3.064 | 1 | 0.0254 | 0.0301 | 0.0385 | 0.0485 | 0.0651 | 0.0826 | 44% |
| Cs–H | 3.068 | 1 | 0.0295 | 0.0378 | 0.0529 | 0.0700 | 0.0975 | 0.1259 | 75% |
| Cs–H | 3.071 | 1 | 0.0338 | 0.0368 | 0.0429 | 0.0517 | 0.0678 | 0.0855 | 47% |
| Cs–H | 3.073 | 1 | 0.0287 | 0.0323 | 0.0393 | 0.0480 | 0.0631 | 0.0795 | 48% |
| Cs–H | 3.081 | 1 | 0.0283 | 0.0321 | 0.0392 | 0.0480 | 0.0632 | 0.0797 | 46% |
| Cs–H | 3.086 | 1 | 0.0304 | 0.0336 | 0.0392 | 0.0470 | 0.0611 | 0.0766 | 46% |
| Cs–H | 3.087 | 1 | 0.0339 | 0.0362 | 0.0414 | 0.0494 | 0.0644 | 0.0810 | 46% |
| Cs–H | 3.089 | 1 | 0.0354 | 0.0414 | 0.0514 | 0.0643 | 0.0867 | 0.1107 | 60% |
| Cs–H | 3.098 | 1 | 0.0343 | 0.0445 | 0.0629 | 0.0839 | 0.1175 | 0.1523 | 55% |
| Cs–H | 3.100 | 1 | 0.0212 | 0.0248 | 0.0308 | 0.0374 | 0.0484 | 0.0603 | 44% |
| Cs–H | 3.100 | 1 | 0.0280 | 0.0343 | 0.0441 | 0.0554 | 0.0742 | 0.0944 | 39% |
| Cs–H | 3.106 | 1 | 0.0279 | 0.0332 | 0.0424 | 0.0531 | 0.0712 | 0.0904 | 41% |
| Cs–H | 3.110 | 1 | 0.0295 | 0.0333 | 0.0401 | 0.0488 | 0.0641 | 0.0807 | 48% |
| Cs–H | 3.111 | 1 | 0.0183 | 0.0260 | 0.0376 | 0.0499 | 0.0689 | 0.0884 | 31% |
| Cs–H | 3.116 | 1 | 0.0365 | 0.0407 | 0.0491 | 0.0608 | 0.0813 | 0.1036 | 52% |
| Cs–H | 3.116 | 1 | 0.0361 | 0.0413 | 0.0508 | 0.0634 | 0.0853 | 0.1089 | 47% |
| Cs–H | 3.118 | 1 | 0.0335 | 0.0375 | 0.0475 | 0.0602 | 0.0815 | 0.1041 | 45% |
| Cs–H | 3.120 | 1 | 0.0289 | 0.0340 | 0.0427 | 0.0531 | 0.0709 | 0.0899 | 36% |
| Cs–H | 3.127 | 1 | 0.0325 | 0.0377 | 0.0476 | 0.0599 | 0.0806 | 0.1028 | 46% |
| Cs–H | 3.127 | 1 | 0.0267 | 0.0327 | 0.0423 | 0.0534 | 0.0717 | 0.0912 | 35% |
| Cs–H | 3.130 | 1 | 0.0372 | 0.0437 | 0.0551 | 0.0697 | 0.0947 | 0.1214 | 58% |
| Cs–H | 3.136 | 1 | 0.0339 | 0.0369 | 0.0429 | 0.0517 | 0.0678 | 0.0855 | 42% |
| Cs–H | 3.137 | 1 | 0.0319 | 0.0397 | 0.0528 | 0.0681 | 0.0931 | 0.1195 | 48% |
| Cs–H | 3.141 | 1 | 0.0342 | 0.0393 | 0.0481 | 0.0595 | 0.0795 | 0.1012 | 43% |
| Cs–H | 3.142 | 1 | 0.0320 | 0.0402 | 0.0569 | 0.0760 | 0.1064 | 0.1377 | 44% |
| Cs–H | 3.146 | 1 | 0.0312 | 0.0353 | 0.0435 | 0.0539 | 0.0718 | 0.0911 | 42% |
| Cs–H | 3.151 | 1 | 0.0407 | 0.0569 | 0.0807 | 0.1079 | 0.1520 | 0.1977 | 75% |
| Cs–H | 3.155 | 1 | 0.0204 | 0.0252 | 0.0328 | 0.0409 | 0.0539 | 0.0677 | 44% |
| Cs–H | 3.163 | 1 | 0.0395 | 0.0490 | 0.0644 | 0.0834 | 0.1151 | 0.1485 | 55% |
| Cs–H | 3.178 | 1 | 0.0333 | 0.0413 | 0.0541 | 0.0692 | 0.0944 | 0.1210 | 46% |
| Cs–H | 3.190 | 1 | 0.0362 | 0.0414 | 0.0510 | 0.0636 | 0.0855 | 0.1091 | 36% |
| Cs–H | 3.194 | 1 | 0.0435 | 0.0524 | 0.0696 | 0.0910 | 0.1264 | 0.1636 | 71% |
| Cs–H | 3.195 | 1 | 0.0372 | 0.0424 | 0.0523 | 0.0655 | 0.0883 | 0.1128 | 41% |
| Cs–H | 3.197 | 1 | 0.0349 | 0.0407 | 0.0517 | 0.0654 | 0.0887 | 0.1135 | 41% |
| Cs–H | 3.203 | 1 | 0.0356 | 0.0397 | 0.0477 | 0.0586 | 0.0781 | 0.0993 | 31% |
| Cs–H | 3.218 | 1 | 0.0369 | 0.0459 | 0.0604 | 0.0779 | 0.1071 | 0.1379 | 51% |
| Cs–H | 3.221 | 1 | 0.0186 | 0.0298 | 0.0458 | 0.0623 | 0.0876 | 0.1134 | 33% |
| Cs–H | 3.226 | 1 | 0.0547 | 0.0732 | 0.1053 | 0.1434 | 0.2046 | 0.2678 | 53% |
| Cs–H | 3.233 | 1 | 0.0274 | 0.0356 | 0.0481 | 0.0620 | 0.0845 | 0.1081 | 33% |
| Cs–H | 3.239 | 1 | 0.0412 | 0.0525 | 0.0756 | 0.1020 | 0.1441 | 0.1876 | 36% |
| Cs–H | 3.253 | 1 | 0.0342 | 0.0405 | 0.0524 | 0.0668 | 0.0909 | 0.1164 | 39% |
| Cs–H | 3.276 | 1 | 0.0297 | 0.0337 | 0.0414 | 0.0510 | 0.0675 | 0.0854 | 32% |
| Cs–H | 3.278 | 1 | 0.0339 | 0.0420 | 0.0561 | 0.0724 | 0.0994 | 0.1278 | 40% |
| Cs–H | 3.286 | 1 | 0.0191 | 0.0325 | 0.0513 | 0.0706 | 0.1001 | 0.1300 | 28% |
| Cs–H | 3.292 | 1 | 0.0365 | 0.0473 | 0.0635 | 0.0826 | 0.1141 | 0.1473 | 23% |
| Cs–H | 3.298 | 1 | 0.0487 | 0.0632 | 0.0882 | 0.1182 | 0.1670 | 0.2176 | 31% |
| Cs–H | 3.312 | 1 | 0.0469 | 0.0553 | 0.0722 | 0.0942 | 0.1309 | 0.1696 | 23% |
| Cs–H | 3.314 | 1 | 0.0323 | 0.0374 | 0.0472 | 0.0592 | 0.0797 | 0.1015 | 39% |
| Cs–H | 3.316 | 1 | 0.0377 | 0.0441 | 0.0586 | 0.0762 | 0.1051 | 0.1354 | 32% |
| Cs–H | 3.317 | 1 | 0.0491 | 0.0559 | 0.0724 | 0.0942 | 0.1310 | 0.1696 | 28% |
| Cs–H | 3.322 | 1 | 0.0236 | 0.0310 | 0.0421 | 0.0541 | 0.0733 | 0.0934 | 31% |
| Cs–H | 3.329 | 1 | 0.0338 | 0.0452 | 0.0631 | 0.0833 | 0.1159 | 0.1498 | 24% |
| Cs–H | 3.332 | 1 | 0.0464 | 0.0545 | 0.0710 | 0.0924 | 0.1284 | 0.1661 | 29% |
| Cs–H | 3.334 | 1 | 0.0438 | 0.0551 | 0.0776 | 0.1040 | 0.1464 | 0.1905 | 53% |
| Cs–H | 3.349 | 1 | 0.0470 | 0.0662 | 0.0996 | 0.1371 | 0.1962 | 0.2568 | 35% |
| Cs–H | 3.359 | 1 | 0.0275 | 0.0499 | 0.0832 | 0.1179 | 0.1708 | 0.2242 | 7% |
| Cs–H | 3.384 | 1 | 0.0179 | 0.0313 | 0.0502 | 0.0695 | 0.0987 | 0.1283 | 9% |
| Cs–H | 3.386 | 1 | 0.0482 | 0.0674 | 0.1020 | 0.1405 | 0.2013 | 0.2636 | 59% |
| Cs–H | 3.410 | 1 | 0.0175 | 0.0330 | 0.0544 | 0.0762 | 0.1091 | 0.1422 | 9% |
| Cs–H | 3.411 | 1 | 0.0455 | 0.0543 | 0.0716 | 0.0935 | 0.1300 | 0.1683 | 28% |
| Cs–H | 3.433 | 1 | 0.0515 | 0.0816 | 0.1304 | 0.1833 | 0.2655 | 0.3492 | 36% |
| Cs–H | 3.436 | 1 | 0.0563 | 0.0740 | 0.1065 | 0.1451 | 0.2072 | 0.2711 | 9% |
| Cs–H | 3.466 | 1 | 0.0421 | 0.0860 | 0.1449 | 0.2060 | 0.2999 | 0.3952 | 3% |
| Cs–H | 3.485 | 1 | 0.0651 | 0.1099 | 0.1848 | 0.2646 | 0.3874 | 0.5117 | 1% |
| Cs–H | 3.510 | 1 | 0.0556 | 0.0766 | 0.1130 | 0.1552 | 0.2224 | 0.2915 | 4% |
| Cs–H | 3.514 | 1 | 0.0531 | 0.0844 | 0.1359 | 0.1916 | 0.2779 | 0.3658 | 19% |
| Cs–H | 3.533 | 1 | 0.0475 | 0.0705 | 0.1062 | 0.1460 | 0.2089 | 0.2737 | 8% |
| Cs–H | 3.539 | 1 | 0.0576 | 0.0785 | 0.1157 | 0.1590 | 0.2280 | 0.2989 | 1% |

Where a shell is narrow, a measurement sees its thermal σ² and the static variance of its lengths added together. By kind, and split at any gap of over 0.2 Å, these are:

| Pair | Contacts in the primitive cell | Mean length (Å) | Static variance (Å²) | Thermal σ² at 20 K (Å²) | At 300 K | Range of lengths (Å) | Range of σ² at 300 K |
| --- | --- | --- | --- | --- | --- | --- | --- |
| Sc–H | 8 | 2.093 | 0.0064 | 0.0182 | 0.0196 | 1.957 to 2.201 | 0.0138 to 0.0266 |
| Fe–H | 6 | 1.611 | 0.0004 | 0.0108 | 0.0109 | 1.579 to 1.634 | 0.0102 to 0.0113 |
| Co–H | 6 | 1.562 | 0.0003 | 0.0104 | 0.0104 | 1.546 to 1.589 | 0.0101 to 0.0109 |
| Ga–H | 4 | 1.595 | 0.0000 | 0.0095 | 0.0096 | 1.591 to 1.602 | 0.0095 to 0.0098 |
| Cs–H | 117 | 3.124 | 0.0290 | 0.0320 | 0.0666 | 2.800 to 3.539 | 0.0280 to 0.2646 |

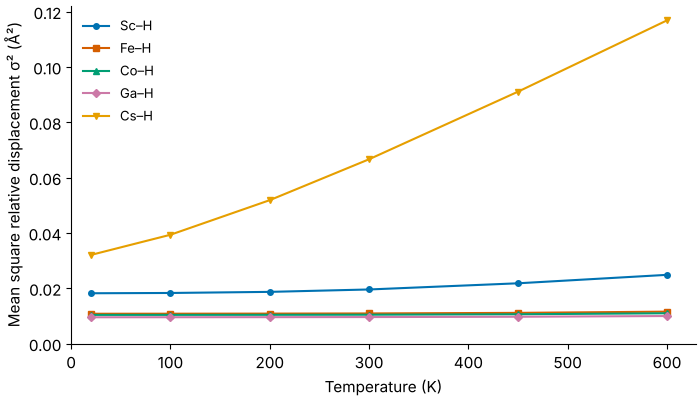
The mean σ² of each kind of near contact in ordering F2-1. A stiff bond has a small value that rises slowly.

#### Pair distribution

Every pair within 13.5 Å adds a Gaussian of variance σ² at its distance. With ρᵢⱼ(r) the pairs of two elements per Å and per atom, each counted from both of its atoms, ρ the atoms per Å³ and w an element's weight, G(r) = Σ wᵢ·wⱼ·ρᵢⱼ(r)/(⟨w⟩²·r) − 4πr·ρ. Here ρ = 1/23.241. For X-rays w is taken as the atomic number. At 300 K, in 1/Å²:

| r (Å) | X-rays |
| --- | --- |
| 1.20 | −0.65 |
| 1.30 | −0.70 |
| 1.40 | −0.73 |
| 1.50 | −0.74 |
| 1.60 | −0.77 |
| 1.70 | −0.87 |
| 1.80 | −0.96 |
| 1.90 | −1.01 |
| 2.00 | −1.06 |
| 2.10 | −1.12 |
| 2.20 | −1.17 |
| 2.30 | −1.23 |
| 2.40 | −1.28 |
| 2.50 | −1.30 |
| 2.60 | −1.18 |
| 2.70 | −1.17 |
| 2.80 | −1.30 |
| 2.90 | −1.31 |
| 3.00 | −1.33 |
| 3.10 | −1.39 |
| 3.20 | −1.46 |
| 3.30 | −1.47 |
| 3.40 | −1.27 |
| 3.50 | −0.67 |
| 3.60 | 0.35 |
| 3.70 | 1.51 |
| 3.80 | 2.47 |
| 3.90 | 3.00 |
| 4.00 | 3.05 |
| 4.10 | 2.72 |
| 4.20 | 2.20 |
| 4.30 | 1.66 |
| 4.40 | 1.22 |
| 4.50 | 0.89 |
| 4.60 | 0.64 |
| 4.70 | 0.41 |
| 4.80 | 0.18 |
| 4.90 | −0.12 |
| 5.00 | −0.44 |
| 5.10 | −0.67 |
| 5.20 | −0.82 |
| 5.30 | −0.90 |
| 5.40 | −0.90 |
| 5.50 | −0.75 |
| 5.60 | −0.50 |
| 5.70 | −0.24 |
| 5.80 | −0.12 |
| 5.90 | −0.17 |
| 6.00 | −0.30 |
| 6.10 | −0.40 |
| 6.20 | −0.44 |
| 6.30 | −0.47 |
| 6.40 | −0.53 |
| 6.50 | −0.65 |
| 6.60 | −0.76 |
| 6.70 | −0.82 |
| 6.80 | −0.77 |
| 6.90 | −0.59 |
| 7.00 | −0.29 |
| 7.10 | 0.07 |
| 7.20 | 0.40 |
| 7.30 | 0.64 |
| 7.40 | 0.77 |
| 7.50 | 0.80 |
| 7.60 | 0.77 |
| 7.70 | 0.67 |
| 7.80 | 0.51 |
| 7.90 | 0.32 |
| 8.00 | 0.15 |

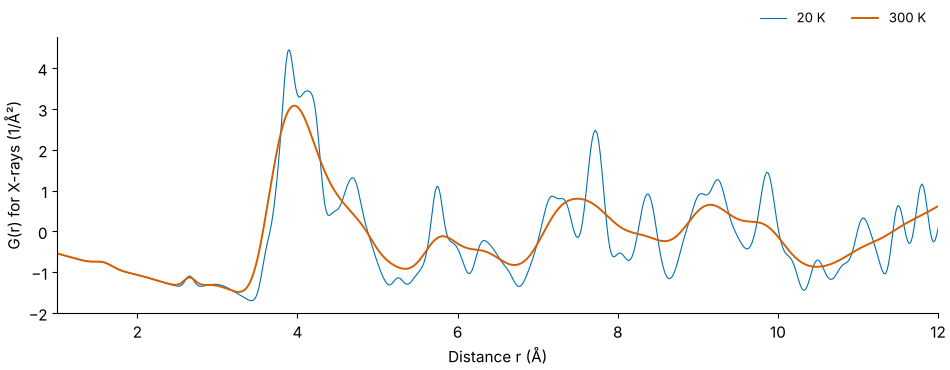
The reduced pair distribution function of ordering F2-1 at 20 and 300 K, weighted for X-rays. The peaks' widths come from harmonic vibration alone, with no instrument's blur.

#### Kinetic energies and isotopes

An atom's kinetic energy K is half of its share of every mode's energy, and its mean force constant is its mass times its mean square angular frequency. K exceeds the classical 3kT/2 by an amount that, when hot, goes as the force constant over the mass, so among one element's sites the stiffest draws the heavy isotopes most. Modes too soft to count elsewhere are given their classical energy here. For a nominal isotope one unit heavier than the element's mean mass m, whether or not it has one, ln β = (K/kT − 3/2)/(m + 1), to first order in the mass. For the first site below at 300 K that is (94.028/25.852 − 1.5)/(1.01 + 1) = 1064.33×10⁻³. Between two phases at equilibrium the difference of their 1000 ln β is the vibrational part of the fractionation, per thousand. In the heaviest elements the nucleus's size matters more.

| Element | Atoms | Nearest neighbour (Å) | K at 20 K (meV) | K at 300 K | K at 600 K | Force constant (N/m) | 1000 ln β at 300 K | At 600 K |
| --- | --- | --- | --- | --- | --- | --- | --- | --- |
| H | 1 | 1.601 | 89.766 | 94.028 | 113.838 | 68 | 1064.33 | 349.46 |
| H | 1 | 1.546 | 96.665 | 100.219 | 118.439 | 78 | 1183.58 | 393.78 |
| H | 1 | 3.078 | 39.258 | 51.816 | 84.498 | 11 | 251.17 | 66.86 |
| H | 1 | 1.594 | 88.930 | 96.770 | 117.675 | 79 | 1117.15 | 386.42 |
| H | 1 | 2.963 | 45.726 | 56.111 | 86.951 | 15 | 333.89 | 90.49 |
| H | 1 | 1.629 | 92.373 | 96.465 | 115.630 | 72 | 1111.28 | 366.72 |
| H | 1 | 2.928 | 52.363 | 60.339 | 89.357 | 20 | 415.35 | 113.66 |
| H | 1 | 1.591 | 88.643 | 96.457 | 117.445 | 78 | 1111.12 | 384.21 |
| H | 1 | 2.992 | 49.573 | 58.646 | 88.420 | 18 | 382.74 | 104.64 |
| H | 1 | 1.625 | 95.024 | 98.895 | 117.178 | 74 | 1158.07 | 381.64 |
| H | 1 | 1.582 | 100.348 | 103.717 | 120.703 | 81 | 1250.98 | 415.59 |
| H | 1 | 1.579 | 93.329 | 97.643 | 117.108 | 76 | 1133.97 | 380.96 |
| H | 1 | 2.883 | 61.656 | 67.237 | 93.453 | 27 | 548.22 | 153.12 |
| H | 1 | 2.999 | 52.827 | 60.896 | 89.722 | 20 | 426.08 | 117.18 |
| H | 1 | 1.589 | 98.826 | 101.900 | 119.132 | 78 | 1215.97 | 400.46 |
| H | 1 | 1.634 | 98.151 | 101.343 | 118.484 | 76 | 1205.25 | 394.21 |
| H | 1 | 1.591 | 92.768 | 99.232 | 119.215 | 82 | 1164.57 | 401.26 |
| H | 1 | 2.946 | 55.460 | 62.757 | 90.824 | 22 | 461.92 | 127.80 |
| H | 1 | 1.979 | 75.878 | 80.403 | 102.738 | 44 | 801.86 | 242.55 |
| H | 1 | 1.560 | 104.794 | 107.391 | 123.566 | 88 | 1321.75 | 443.16 |
| H | 1 | 1.957 | 75.468 | 81.112 | 103.789 | 47 | 815.51 | 252.67 |
| H | 1 | 3.046 | 42.706 | 54.069 | 85.780 | 14 | 294.57 | 79.21 |
| H | 1 | 1.602 | 92.321 | 98.419 | 118.216 | 79 | 1148.91 | 391.64 |
| H | 1 | 1.550 | 91.908 | 96.336 | 115.843 | 73 | 1108.79 | 368.78 |
| H | 1 | 1.598 | 85.940 | 91.048 | 111.888 | 64 | 1006.92 | 330.68 |
| H | 1 | 1.547 | 98.472 | 101.795 | 119.553 | 80 | 1213.94 | 404.51 |
| H | 1 | 2.889 | 51.678 | 60.838 | 89.881 | 21 | 424.95 | 118.71 |
| H | 1 | 2.915 | 54.946 | 62.387 | 90.609 | 22 | 454.80 | 125.73 |
| Sc | 1 | 1.957 | 20.935 | 43.948 | 80.406 | 213 | 4.35 | 1.20 |
| Fe | 1 | 1.579 | 19.131 | 45.007 | 81.462 | 395 | 4.24 | 1.33 |
| Co | 1 | 1.546 | 19.869 | 45.392 | 81.720 | 446 | 4.27 | 1.34 |
| Ga | 1 | 1.591 | 10.944 | 42.088 | 79.694 | 279 | 1.81 | 0.58 |
| Cs | 1 | 2.915 | 4.749 | 39.006 | 77.673 | 25 | 0.07 | 0.02 |
| Cs | 1 | 2.861 | 5.813 | 39.112 | 77.725 | 36 | 0.10 | 0.02 |
| Cs | 1 | 2.912 | 5.206 | 39.056 | 77.698 | 30 | 0.08 | 0.02 |
| Cs | 1 | 2.956 | 4.596 | 38.967 | 77.652 | 20 | 0.05 | 0.01 |
| Cs | 1 | 2.917 | 5.516 | 39.081 | 77.710 | 33 | 0.09 | 0.02 |
| Cs | 1 | 2.958 | 5.127 | 39.032 | 77.685 | 27 | 0.07 | 0.02 |
| Cs | 1 | 2.889 | 5.431 | 39.079 | 77.710 | 33 | 0.09 | 0.02 |
| Cs | 1 | 2.894 | 5.401 | 39.058 | 77.698 | 30 | 0.08 | 0.02 |
| Cs | 1 | 2.902 | 5.556 | 39.089 | 77.715 | 34 | 0.09 | 0.02 |
| Cs | 1 | 2.956 | 5.427 | 39.054 | 77.695 | 30 | 0.08 | 0.02 |
| Cs | 1 | 2.800 | 5.061 | 39.035 | 77.687 | 28 | 0.07 | 0.02 |
| Cs | 1 | 2.951 | 5.257 | 39.039 | 77.688 | 28 | 0.08 | 0.02 |
| Cs | 1 | 2.883 | 4.614 | 38.976 | 77.657 | 21 | 0.06 | 0.01 |
| Cs | 1 | 2.999 | 4.683 | 38.992 | 77.665 | 23 | 0.06 | 0.02 |
| Cs | 1 | 2.890 | 5.668 | 39.106 | 77.723 | 36 | 0.09 | 0.02 |
| Cs | 1 | 2.954 | 5.019 | 39.001 | 77.669 | 24 | 0.06 | 0.02 |

### Ordering F2-2

The phonons are the learned potential's, from a supercell of 1920 atoms and a mesh of 8×8×6 wave vectors. Distances are those of its static structure, with no thermal expansion.

#### Near contacts

Each row is a set of contacts that symmetry makes equal, in the first shell of its two elements. Two elements are listed if their shortest distance is within 1.25 times the larger of their nearest-neighbour distances. A shell ends at the widest gap in their distances that begins within 1.35 times the shortest. σ² is in Å². The last column is the share of the two atoms' separate motion at 300 K that their moving together removes.

| Pair | Length (Å) | In the primitive cell | σ² at 20 K | σ² at 100 K | σ² at 200 K | σ² at 300 K | σ² at 450 K | σ² at 600 K | Correlation |
| --- | --- | --- | --- | --- | --- | --- | --- | --- | --- |
| Sc–H | 1.962 | 1 | 0.0137 | 0.0137 | 0.0138 | 0.0140 | 0.0145 | 0.0156 | 77% |
| Sc–H | 1.981 | 1 | 0.0147 | 0.0148 | 0.0148 | 0.0150 | 0.0158 | 0.0171 | 79% |
| Sc–H | 2.078 | 1 | 0.0172 | 0.0173 | 0.0175 | 0.0180 | 0.0196 | 0.0220 | 72% |
| Sc–H | 2.111 | 1 | 0.0182 | 0.0183 | 0.0186 | 0.0192 | 0.0212 | 0.0240 | 67% |
| Sc–H | 2.112 | 1 | 0.0178 | 0.0179 | 0.0182 | 0.0189 | 0.0208 | 0.0235 | 71% |
| Sc–H | 2.158 | 1 | 0.0226 | 0.0230 | 0.0244 | 0.0268 | 0.0319 | 0.0381 | 59% |
| Sc–H | 2.161 | 1 | 0.0230 | 0.0235 | 0.0250 | 0.0276 | 0.0330 | 0.0396 | 61% |
| Sc–H | 2.171 | 1 | 0.0212 | 0.0213 | 0.0220 | 0.0234 | 0.0269 | 0.0315 | 64% |
| Fe–H | 1.588 | 1 | 0.0107 | 0.0107 | 0.0107 | 0.0108 | 0.0109 | 0.0113 | 81% |
| Fe–H | 1.601 | 1 | 0.0109 | 0.0109 | 0.0109 | 0.0110 | 0.0112 | 0.0117 | 82% |
| Fe–H | 1.603 | 1 | 0.0107 | 0.0107 | 0.0108 | 0.0108 | 0.0110 | 0.0114 | 82% |
| Fe–H | 1.604 | 1 | 0.0102 | 0.0103 | 0.0103 | 0.0104 | 0.0105 | 0.0109 | 82% |
| Fe–H | 1.627 | 1 | 0.0109 | 0.0109 | 0.0110 | 0.0110 | 0.0112 | 0.0117 | 81% |
| Fe–H | 1.637 | 1 | 0.0112 | 0.0112 | 0.0112 | 0.0113 | 0.0115 | 0.0120 | 82% |
| Co–H | 1.528 | 1 | 0.0097 | 0.0097 | 0.0097 | 0.0097 | 0.0098 | 0.0101 | 83% |
| Co–H | 1.550 | 1 | 0.0103 | 0.0103 | 0.0103 | 0.0104 | 0.0105 | 0.0109 | 86% |
| Co–H | 1.555 | 1 | 0.0105 | 0.0105 | 0.0106 | 0.0106 | 0.0107 | 0.0111 | 81% |
| Co–H | 1.578 | 1 | 0.0105 | 0.0105 | 0.0105 | 0.0106 | 0.0108 | 0.0112 | 85% |
| Co–H | 1.581 | 1 | 0.0104 | 0.0104 | 0.0105 | 0.0106 | 0.0108 | 0.0112 | 82% |
| Co–H | 1.588 | 1 | 0.0108 | 0.0109 | 0.0109 | 0.0109 | 0.0111 | 0.0116 | 81% |
| Ga–H | 1.590 | 1 | 0.0094 | 0.0094 | 0.0094 | 0.0094 | 0.0096 | 0.0098 | 89% |
| Ga–H | 1.591 | 1 | 0.0095 | 0.0095 | 0.0095 | 0.0095 | 0.0096 | 0.0099 | 91% |
| Ga–H | 1.594 | 1 | 0.0095 | 0.0095 | 0.0095 | 0.0096 | 0.0097 | 0.0100 | 93% |
| Ga–H | 1.601 | 1 | 0.0097 | 0.0097 | 0.0097 | 0.0098 | 0.0099 | 0.0101 | 93% |
| Cs–H | 2.796 | 1 | 0.0193 | 0.0211 | 0.0245 | 0.0286 | 0.0359 | 0.0440 | 61% |
| Cs–H | 2.874 | 1 | 0.0274 | 0.0291 | 0.0330 | 0.0387 | 0.0492 | 0.0611 | 58% |
| Cs–H | 2.877 | 1 | 0.0254 | 0.0269 | 0.0296 | 0.0336 | 0.0415 | 0.0506 | 62% |
| Cs–H | 2.886 | 1 | 0.0227 | 0.0242 | 0.0267 | 0.0300 | 0.0365 | 0.0442 | 51% |
| Cs–H | 2.891 | 1 | 0.0265 | 0.0288 | 0.0328 | 0.0382 | 0.0482 | 0.0596 | 65% |
| Cs–H | 2.898 | 1 | 0.0231 | 0.0248 | 0.0277 | 0.0315 | 0.0387 | 0.0470 | 52% |
| Cs–H | 2.903 | 1 | 0.0245 | 0.0261 | 0.0289 | 0.0329 | 0.0406 | 0.0495 | 54% |
| Cs–H | 2.909 | 1 | 0.0237 | 0.0265 | 0.0316 | 0.0379 | 0.0489 | 0.0608 | 56% |
| Cs–H | 2.909 | 1 | 0.0287 | 0.0302 | 0.0332 | 0.0381 | 0.0479 | 0.0590 | 64% |
| Cs–H | 2.920 | 1 | 0.0264 | 0.0287 | 0.0324 | 0.0375 | 0.0472 | 0.0583 | 64% |
| Cs–H | 2.922 | 1 | 0.0268 | 0.0290 | 0.0331 | 0.0387 | 0.0492 | 0.0610 | 61% |
| Cs–H | 2.924 | 1 | 0.0246 | 0.0266 | 0.0300 | 0.0344 | 0.0429 | 0.0526 | 53% |
| Cs–H | 2.938 | 1 | 0.0321 | 0.0332 | 0.0362 | 0.0418 | 0.0530 | 0.0658 | 68% |
| Cs–H | 2.938 | 1 | 0.0258 | 0.0274 | 0.0302 | 0.0343 | 0.0425 | 0.0520 | 51% |
| Cs–H | 2.948 | 1 | 0.0253 | 0.0277 | 0.0322 | 0.0380 | 0.0484 | 0.0600 | 54% |
| Cs–H | 2.951 | 1 | 0.0174 | 0.0238 | 0.0335 | 0.0438 | 0.0598 | 0.0762 | 44% |
| Cs–H | 2.951 | 1 | 0.0258 | 0.0276 | 0.0308 | 0.0354 | 0.0441 | 0.0542 | 49% |
| Cs–H | 2.953 | 1 | 0.0239 | 0.0274 | 0.0332 | 0.0402 | 0.0523 | 0.0654 | 47% |
| Cs–H | 2.954 | 1 | 0.0265 | 0.0288 | 0.0333 | 0.0393 | 0.0502 | 0.0623 | 51% |
| Cs–H | 2.961 | 1 | 0.0257 | 0.0278 | 0.0314 | 0.0362 | 0.0454 | 0.0559 | 47% |
| Cs–H | 2.961 | 1 | 0.0278 | 0.0303 | 0.0349 | 0.0410 | 0.0524 | 0.0652 | 56% |
| Cs–H | 2.962 | 1 | 0.0258 | 0.0276 | 0.0308 | 0.0354 | 0.0441 | 0.0542 | 49% |
| Cs–H | 2.962 | 1 | 0.0298 | 0.0314 | 0.0355 | 0.0415 | 0.0530 | 0.0659 | 60% |
| Cs–H | 2.966 | 1 | 0.0282 | 0.0295 | 0.0322 | 0.0366 | 0.0456 | 0.0561 | 56% |
| Cs–H | 2.969 | 1 | 0.0318 | 0.0347 | 0.0403 | 0.0484 | 0.0631 | 0.0794 | 69% |
| Cs–H | 2.983 | 1 | 0.0264 | 0.0290 | 0.0341 | 0.0406 | 0.0523 | 0.0651 | 50% |
| Cs–H | 2.989 | 1 | 0.0254 | 0.0299 | 0.0377 | 0.0468 | 0.0620 | 0.0783 | 56% |
| Cs–H | 2.991 | 1 | 0.0259 | 0.0293 | 0.0350 | 0.0419 | 0.0542 | 0.0677 | 53% |
| Cs–H | 2.994 | 1 | 0.0253 | 0.0296 | 0.0369 | 0.0455 | 0.0600 | 0.0756 | 50% |
| Cs–H | 2.994 | 1 | 0.0262 | 0.0300 | 0.0370 | 0.0453 | 0.0596 | 0.0750 | 62% |
| Cs–H | 3.000 | 1 | 0.0274 | 0.0295 | 0.0334 | 0.0388 | 0.0491 | 0.0607 | 53% |
| Cs–H | 3.001 | 1 | 0.0339 | 0.0354 | 0.0396 | 0.0466 | 0.0602 | 0.0754 | 68% |
| Cs–H | 3.006 | 1 | 0.0290 | 0.0331 | 0.0396 | 0.0479 | 0.0626 | 0.0787 | 51% |
| Cs–H | 3.011 | 1 | 0.0271 | 0.0294 | 0.0335 | 0.0390 | 0.0494 | 0.0611 | 50% |
| Cs–H | 3.013 | 1 | 0.0277 | 0.0302 | 0.0345 | 0.0405 | 0.0515 | 0.0640 | 54% |
| Cs–H | 3.014 | 1 | 0.0239 | 0.0329 | 0.0493 | 0.0671 | 0.0946 | 0.1227 | 65% |
| Cs–H | 3.018 | 1 | 0.0278 | 0.0320 | 0.0396 | 0.0490 | 0.0649 | 0.0821 | 44% |
| Cs–H | 3.023 | 1 | 0.0279 | 0.0305 | 0.0361 | 0.0435 | 0.0565 | 0.0708 | 55% |
| Cs–H | 3.029 | 1 | 0.0184 | 0.0238 | 0.0325 | 0.0419 | 0.0568 | 0.0721 | 51% |
| Cs–H | 3.030 | 1 | 0.0293 | 0.0313 | 0.0351 | 0.0409 | 0.0519 | 0.0644 | 48% |
| Cs–H | 3.035 | 1 | 0.0289 | 0.0312 | 0.0353 | 0.0413 | 0.0527 | 0.0655 | 50% |
| Cs–H | 3.041 | 1 | 0.0281 | 0.0309 | 0.0356 | 0.0420 | 0.0539 | 0.0671 | 54% |
| Cs–H | 3.045 | 1 | 0.0272 | 0.0308 | 0.0376 | 0.0459 | 0.0602 | 0.0758 | 48% |
| Cs–H | 3.048 | 1 | 0.0299 | 0.0326 | 0.0382 | 0.0459 | 0.0598 | 0.0750 | 48% |
| Cs–H | 3.050 | 1 | 0.0319 | 0.0346 | 0.0398 | 0.0474 | 0.0616 | 0.0773 | 50% |
| Cs–H | 3.062 | 1 | 0.0263 | 0.0296 | 0.0359 | 0.0435 | 0.0567 | 0.0711 | 52% |
| Cs–H | 3.062 | 1 | 0.0282 | 0.0318 | 0.0377 | 0.0452 | 0.0587 | 0.0736 | 49% |
| Cs–H | 3.062 | 1 | 0.0295 | 0.0364 | 0.0497 | 0.0652 | 0.0901 | 0.1160 | 74% |
| Cs–H | 3.064 | 1 | 0.0341 | 0.0372 | 0.0437 | 0.0531 | 0.0700 | 0.0885 | 57% |
| Cs–H | 3.065 | 1 | 0.0294 | 0.0335 | 0.0414 | 0.0512 | 0.0681 | 0.0863 | 43% |
| Cs–H | 3.067 | 1 | 0.0189 | 0.0250 | 0.0348 | 0.0454 | 0.0619 | 0.0789 | 37% |
| Cs–H | 3.072 | 1 | 0.0335 | 0.0370 | 0.0435 | 0.0527 | 0.0694 | 0.0876 | 44% |
| Cs–H | 3.074 | 1 | 0.0331 | 0.0418 | 0.0580 | 0.0767 | 0.1067 | 0.1380 | 58% |
| Cs–H | 3.075 | 1 | 0.0348 | 0.0413 | 0.0519 | 0.0653 | 0.0882 | 0.1127 | 66% |
| Cs–H | 3.075 | 1 | 0.0308 | 0.0338 | 0.0403 | 0.0489 | 0.0642 | 0.0810 | 40% |
| Cs–H | 3.077 | 1 | 0.0332 | 0.0356 | 0.0407 | 0.0485 | 0.0630 | 0.0792 | 45% |
| Cs–H | 3.078 | 1 | 0.0200 | 0.0250 | 0.0326 | 0.0407 | 0.0536 | 0.0674 | 44% |
| Cs–H | 3.080 | 1 | 0.0303 | 0.0332 | 0.0386 | 0.0460 | 0.0596 | 0.0747 | 47% |
| Cs–H | 3.081 | 1 | 0.0200 | 0.0239 | 0.0302 | 0.0370 | 0.0482 | 0.0601 | 49% |
| Cs–H | 3.091 | 1 | 0.0282 | 0.0339 | 0.0429 | 0.0535 | 0.0714 | 0.0905 | 41% |
| Cs–H | 3.093 | 1 | 0.0292 | 0.0340 | 0.0424 | 0.0526 | 0.0700 | 0.0887 | 45% |
| Cs–H | 3.101 | 1 | 0.0360 | 0.0396 | 0.0473 | 0.0582 | 0.0774 | 0.0983 | 55% |
| Cs–H | 3.111 | 1 | 0.0369 | 0.0444 | 0.0570 | 0.0726 | 0.0991 | 0.1273 | 59% |
| Cs–H | 3.111 | 1 | 0.0304 | 0.0374 | 0.0491 | 0.0628 | 0.0854 | 0.1093 | 47% |
| Cs–H | 3.118 | 1 | 0.0301 | 0.0338 | 0.0411 | 0.0506 | 0.0669 | 0.0846 | 42% |
| Cs–H | 3.118 | 1 | 0.0258 | 0.0314 | 0.0413 | 0.0527 | 0.0714 | 0.0911 | 38% |
| Cs–H | 3.119 | 1 | 0.0330 | 0.0359 | 0.0415 | 0.0498 | 0.0650 | 0.0819 | 42% |
| Cs–H | 3.120 | 1 | 0.0381 | 0.0477 | 0.0627 | 0.0811 | 0.1118 | 0.1442 | 80% |
| Cs–H | 3.121 | 1 | 0.0370 | 0.0438 | 0.0553 | 0.0699 | 0.0950 | 0.1217 | 60% |
| Cs–H | 3.123 | 1 | 0.0333 | 0.0375 | 0.0475 | 0.0603 | 0.0817 | 0.1044 | 45% |
| Cs–H | 3.125 | 1 | 0.0331 | 0.0373 | 0.0447 | 0.0546 | 0.0723 | 0.0915 | 44% |
| Cs–H | 3.130 | 1 | 0.0279 | 0.0333 | 0.0424 | 0.0531 | 0.0710 | 0.0902 | 35% |
| Cs–H | 3.137 | 1 | 0.0368 | 0.0422 | 0.0520 | 0.0651 | 0.0878 | 0.1122 | 45% |
| Cs–H | 3.138 | 1 | 0.0340 | 0.0380 | 0.0462 | 0.0571 | 0.0761 | 0.0967 | 41% |
| Cs–H | 3.139 | 1 | 0.0281 | 0.0335 | 0.0427 | 0.0533 | 0.0713 | 0.0905 | 35% |
| Cs–H | 3.148 | 1 | 0.0239 | 0.0276 | 0.0338 | 0.0410 | 0.0534 | 0.0668 | 41% |
| Cs–H | 3.151 | 1 | 0.0319 | 0.0399 | 0.0563 | 0.0750 | 0.1048 | 0.1356 | 42% |
| Cs–H | 3.164 | 1 | 0.0348 | 0.0392 | 0.0474 | 0.0584 | 0.0779 | 0.0990 | 37% |
| Cs–H | 3.181 | 1 | 0.0341 | 0.0426 | 0.0563 | 0.0723 | 0.0990 | 0.1272 | 45% |
| Cs–H | 3.189 | 1 | 0.0366 | 0.0414 | 0.0505 | 0.0629 | 0.0844 | 0.1077 | 42% |
| Cs–H | 3.189 | 1 | 0.0323 | 0.0391 | 0.0510 | 0.0651 | 0.0885 | 0.1133 | 42% |
| Cs–H | 3.191 | 1 | 0.0277 | 0.0353 | 0.0469 | 0.0600 | 0.0814 | 0.1040 | 32% |
| Cs–H | 3.197 | 1 | 0.0354 | 0.0395 | 0.0473 | 0.0581 | 0.0774 | 0.0983 | 32% |
| Cs–H | 3.202 | 1 | 0.0418 | 0.0507 | 0.0672 | 0.0876 | 0.1214 | 0.1570 | 66% |
| Cs–H | 3.203 | 1 | 0.0352 | 0.0427 | 0.0549 | 0.0699 | 0.0952 | 0.1220 | 52% |
| Cs–H | 3.230 | 1 | 0.0345 | 0.0426 | 0.0552 | 0.0703 | 0.0959 | 0.1230 | 35% |
| Cs–H | 3.231 | 1 | 0.0318 | 0.0395 | 0.0526 | 0.0678 | 0.0927 | 0.1189 | 40% |
| Cs–H | 3.237 | 1 | 0.0218 | 0.0287 | 0.0392 | 0.0502 | 0.0678 | 0.0862 | 33% |
| Cs–H | 3.239 | 1 | 0.0333 | 0.0396 | 0.0511 | 0.0651 | 0.0885 | 0.1133 | 40% |
| Cs–H | 3.240 | 1 | 0.0409 | 0.0512 | 0.0730 | 0.0982 | 0.1383 | 0.1798 | 34% |
| Cs–H | 3.242 | 1 | 0.0202 | 0.0313 | 0.0475 | 0.0644 | 0.0904 | 0.1170 | 31% |
| Cs–H | 3.256 | 1 | 0.0550 | 0.0730 | 0.1049 | 0.1428 | 0.2037 | 0.2665 | 46% |
| Cs–H | 3.275 | 1 | 0.0355 | 0.0427 | 0.0562 | 0.0725 | 0.0994 | 0.1278 | 37% |
| Cs–H | 3.276 | 1 | 0.0453 | 0.0551 | 0.0734 | 0.0962 | 0.1342 | 0.1739 | 33% |
| Cs–H | 3.290 | 1 | 0.0373 | 0.0430 | 0.0564 | 0.0730 | 0.1003 | 0.1290 | 33% |
| Cs–H | 3.302 | 1 | 0.0330 | 0.0378 | 0.0470 | 0.0586 | 0.0785 | 0.1000 | 28% |
| Cs–H | 3.302 | 1 | 0.0314 | 0.0364 | 0.0456 | 0.0571 | 0.0765 | 0.0973 | 37% |
| Cs–H | 3.333 | 1 | 0.0433 | 0.0543 | 0.0762 | 0.1019 | 0.1434 | 0.1864 | 48% |
| Cs–H | 3.333 | 1 | 0.0487 | 0.0585 | 0.0779 | 0.1026 | 0.1435 | 0.1863 | 20% |
| Cs–H | 3.334 | 1 | 0.0183 | 0.0323 | 0.0522 | 0.0724 | 0.1031 | 0.1341 | 13% |
| Cs–H | 3.345 | 1 | 0.0389 | 0.0525 | 0.0750 | 0.1004 | 0.1412 | 0.1835 | 19% |
| Cs–H | 3.348 | 1 | 0.0542 | 0.0727 | 0.1049 | 0.1428 | 0.2038 | 0.2667 | 17% |
| Cs–H | 3.349 | 1 | 0.0480 | 0.0568 | 0.0749 | 0.0982 | 0.1369 | 0.1775 | 27% |
| Cs–H | 3.351 | 1 | 0.0187 | 0.0324 | 0.0518 | 0.0716 | 0.1018 | 0.1323 | 26% |
| Cs–H | 3.355 | 1 | 0.0258 | 0.0462 | 0.0765 | 0.1080 | 0.1562 | 0.2048 | 9% |
| Cs–H | 3.359 | 1 | 0.0516 | 0.0604 | 0.0805 | 0.1063 | 0.1490 | 0.1936 | 23% |
| Cs–H | 3.371 | 1 | 0.0487 | 0.0722 | 0.1115 | 0.1548 | 0.2227 | 0.2922 | 33% |
| Cs–H | 3.377 | 1 | 0.0437 | 0.0512 | 0.0663 | 0.0857 | 0.1184 | 0.1529 | 29% |
| Cs–H | 3.385 | 1 | 0.0488 | 0.0688 | 0.1046 | 0.1445 | 0.2073 | 0.2715 | 55% |
| Cs–H | 3.443 | 1 | 0.0172 | 0.0307 | 0.0498 | 0.0692 | 0.0985 | 0.1281 | 7% |
| Cs–H | 3.455 | 1 | 0.0519 | 0.0819 | 0.1309 | 0.1839 | 0.2664 | 0.3505 | 34% |
| Cs–H | 3.458 | 1 | 0.0627 | 0.1018 | 0.1689 | 0.2408 | 0.3516 | 0.4640 | 5% |
| Cs–H | 3.500 | 1 | 0.0529 | 0.0845 | 0.1362 | 0.1920 | 0.2786 | 0.3667 | 17% |
| Cs–H | 3.504 | 1 | 0.0504 | 0.0959 | 0.1591 | 0.2258 | 0.3290 | 0.4338 | −4% |
| Cs–H | 3.521 | 1 | 0.0568 | 0.0820 | 0.1238 | 0.1714 | 0.2467 | 0.3239 | 3% |
| Cs–H | 3.541 | 1 | 0.0486 | 0.0721 | 0.1089 | 0.1499 | 0.2149 | 0.2816 | 6% |
| Cs–H | 3.554 | 1 | 0.0586 | 0.0821 | 0.1228 | 0.1696 | 0.2439 | 0.3202 | −2% |
| Cs–H | 3.574 | 1 | 0.0259 | 0.0366 | 0.0521 | 0.0686 | 0.0946 | 0.1218 | 21% |
| Cs–H | 3.589 | 1 | 0.0550 | 0.0767 | 0.1136 | 0.1560 | 0.2236 | 0.2931 | −3% |

Where a shell is narrow, a measurement sees its thermal σ² and the static variance of its lengths added together. By kind, and split at any gap of over 0.2 Å, these are:

| Pair | Contacts in the primitive cell | Mean length (Å) | Static variance (Å²) | Thermal σ² at 20 K (Å²) | At 300 K | Range of lengths (Å) | Range of σ² at 300 K |
| --- | --- | --- | --- | --- | --- | --- | --- |
| Sc–H | 8 | 2.092 | 0.0057 | 0.0185 | 0.0204 | 1.962 to 2.171 | 0.0140 to 0.0276 |
| Fe–H | 6 | 1.610 | 0.0003 | 0.0108 | 0.0109 | 1.588 to 1.637 | 0.0104 to 0.0113 |
| Co–H | 6 | 1.563 | 0.0004 | 0.0104 | 0.0105 | 1.528 to 1.588 | 0.0097 to 0.0109 |
| Ga–H | 4 | 1.594 | 0.0000 | 0.0095 | 0.0096 | 1.590 to 1.601 | 0.0094 to 0.0098 |
| Cs–H | 119 | 3.131 | 0.0316 | 0.0322 | 0.0671 | 2.796 to 3.589 | 0.0286 to 0.2408 |

#### Pair distribution

Every pair within 13.5 Å adds a Gaussian of variance σ² at its distance. With ρᵢⱼ(r) the pairs of two elements per Å and per atom, each counted from both of its atoms, ρ the atoms per Å³ and w an element's weight, G(r) = Σ wᵢ·wⱼ·ρᵢⱼ(r)/(⟨w⟩²·r) − 4πr·ρ. Here ρ = 1/23.289. For X-rays w is taken as the atomic number. At 300 K, in 1/Å²:

| r (Å) | X-rays |
| --- | --- |
| 1.20 | −0.65 |
| 1.30 | −0.70 |
| 1.40 | −0.73 |
| 1.50 | −0.74 |
| 1.60 | −0.77 |
| 1.70 | −0.86 |
| 1.80 | −0.96 |
| 1.90 | −1.01 |
| 2.00 | −1.06 |
| 2.10 | −1.11 |
| 2.20 | −1.17 |
| 2.30 | −1.23 |
| 2.40 | −1.28 |
| 2.50 | −1.29 |
| 2.60 | −1.18 |
| 2.70 | −1.19 |
| 2.80 | −1.28 |
| 2.90 | −1.31 |
| 3.00 | −1.33 |
| 3.10 | −1.38 |
| 3.20 | −1.46 |
| 3.30 | −1.47 |
| 3.40 | −1.30 |
| 3.50 | −0.74 |
| 3.60 | 0.26 |
| 3.70 | 1.43 |
| 3.80 | 2.42 |
| 3.90 | 2.98 |
| 4.00 | 3.09 |
| 4.10 | 2.82 |
| 4.20 | 2.29 |
| 4.30 | 1.70 |
| 4.40 | 1.23 |
| 4.50 | 0.89 |
| 4.60 | 0.64 |
| 4.70 | 0.41 |
| 4.80 | 0.17 |
| 4.90 | −0.13 |
| 5.00 | −0.44 |
| 5.10 | −0.65 |
| 5.20 | −0.78 |
| 5.30 | −0.85 |
| 5.40 | −0.84 |
| 5.50 | −0.72 |
| 5.60 | −0.50 |
| 5.70 | −0.27 |
| 5.80 | −0.16 |
| 5.90 | −0.19 |
| 6.00 | −0.31 |
| 6.10 | −0.42 |
| 6.20 | −0.49 |
| 6.30 | −0.55 |
| 6.40 | −0.64 |
| 6.50 | −0.74 |
| 6.60 | −0.80 |
| 6.70 | −0.79 |
| 6.80 | −0.69 |
| 6.90 | −0.49 |
| 7.00 | −0.20 |
| 7.10 | 0.13 |
| 7.20 | 0.42 |
| 7.30 | 0.62 |
| 7.40 | 0.73 |
| 7.50 | 0.76 |
| 7.60 | 0.73 |
| 7.70 | 0.66 |
| 7.80 | 0.53 |
| 7.90 | 0.36 |
| 8.00 | 0.19 |

#### Kinetic energies and isotopes

An atom's kinetic energy K is half of its share of every mode's energy, and its mean force constant is its mass times its mean square angular frequency. K exceeds the classical 3kT/2 by an amount that, when hot, goes as the force constant over the mass, so among one element's sites the stiffest draws the heavy isotopes most. Modes too soft to count elsewhere are given their classical energy here. For a nominal isotope one unit heavier than the element's mean mass m, whether or not it has one, ln β = (K/kT − 3/2)/(m + 1), to first order in the mass. For the first site below at 300 K that is (99.766/25.852 − 1.5)/(1.01 + 1) = 1174.86×10⁻³. Between two phases at equilibrium the difference of their 1000 ln β is the vibrational part of the fractionation, per thousand. In the heaviest elements the nucleus's size matters more.

| Element | Atoms | Nearest neighbour (Å) | K at 20 K (meV) | K at 300 K | K at 600 K | Force constant (N/m) | 1000 ln β at 300 K | At 600 K |
| --- | --- | --- | --- | --- | --- | --- | --- | --- |
| H | 1 | 1.550 | 96.157 | 99.766 | 118.082 | 77 | 1174.86 | 390.35 |
| H | 1 | 1.588 | 90.932 | 95.137 | 114.709 | 70 | 1085.70 | 357.85 |
| H | 1 | 3.075 | 39.693 | 52.178 | 84.712 | 12 | 258.13 | 68.92 |
| H | 1 | 1.594 | 88.795 | 96.670 | 117.616 | 79 | 1115.22 | 385.86 |
| H | 1 | 2.966 | 46.027 | 56.268 | 87.036 | 16 | 336.93 | 91.32 |
| H | 1 | 1.581 | 98.552 | 101.844 | 119.432 | 79 | 1214.89 | 403.35 |
| H | 1 | 2.920 | 53.296 | 60.968 | 89.716 | 20 | 427.46 | 117.13 |
| H | 1 | 1.591 | 88.721 | 96.494 | 117.451 | 78 | 1111.84 | 384.27 |
| H | 1 | 3.000 | 49.404 | 58.558 | 88.370 | 18 | 381.04 | 104.15 |
| H | 1 | 1.578 | 99.997 | 103.352 | 120.497 | 81 | 1243.93 | 413.60 |
| H | 1 | 1.627 | 98.520 | 102.009 | 119.227 | 78 | 1218.06 | 401.37 |
| H | 1 | 1.528 | 101.328 | 104.663 | 122.093 | 86 | 1269.20 | 428.97 |
| H | 1 | 2.877 | 61.699 | 67.272 | 93.476 | 27 | 548.91 | 153.34 |
| H | 1 | 2.969 | 53.241 | 61.148 | 89.861 | 20 | 430.93 | 118.53 |
| H | 1 | 1.637 | 92.043 | 95.998 | 114.906 | 69 | 1102.27 | 359.76 |
| H | 1 | 1.588 | 99.769 | 102.880 | 119.826 | 79 | 1234.85 | 407.14 |
| H | 1 | 1.590 | 93.079 | 99.507 | 119.427 | 82 | 1169.87 | 403.30 |
| H | 1 | 2.961 | 55.774 | 62.903 | 90.890 | 22 | 464.73 | 128.43 |
| H | 1 | 1.981 | 75.612 | 80.145 | 102.537 | 44 | 796.90 | 240.61 |
| H | 1 | 1.604 | 98.089 | 101.572 | 119.471 | 80 | 1209.66 | 403.73 |
| H | 1 | 1.962 | 74.613 | 80.406 | 103.276 | 46 | 801.91 | 247.73 |
| H | 1 | 3.030 | 43.890 | 54.801 | 86.192 | 14 | 308.66 | 83.18 |
| H | 1 | 1.601 | 92.462 | 98.538 | 118.318 | 79 | 1151.21 | 392.62 |
| H | 1 | 1.601 | 84.382 | 90.162 | 111.516 | 64 | 989.86 | 327.10 |
| H | 1 | 1.555 | 90.124 | 94.787 | 114.691 | 70 | 1078.95 | 357.69 |
| H | 1 | 1.603 | 90.214 | 94.425 | 114.235 | 69 | 1071.98 | 353.29 |
| H | 1 | 2.886 | 51.767 | 60.895 | 89.910 | 21 | 426.06 | 119.00 |
| H | 1 | 2.903 | 54.740 | 62.310 | 90.585 | 22 | 453.31 | 125.50 |
| Sc | 1 | 1.962 | 20.874 | 43.952 | 80.408 | 213 | 4.35 | 1.20 |
| Fe | 1 | 1.588 | 19.185 | 45.017 | 81.469 | 396 | 4.25 | 1.33 |
| Co | 1 | 1.528 | 19.598 | 45.346 | 81.692 | 443 | 4.24 | 1.33 |
| Ga | 1 | 1.590 | 10.962 | 42.092 | 79.697 | 279 | 1.81 | 0.59 |
| Cs | 1 | 2.903 | 4.746 | 39.005 | 77.673 | 25 | 0.07 | 0.02 |
| Cs | 1 | 2.874 | 5.692 | 39.096 | 77.717 | 34 | 0.09 | 0.02 |
| Cs | 1 | 2.909 | 5.245 | 39.061 | 77.701 | 31 | 0.08 | 0.02 |
| Cs | 1 | 2.951 | 4.626 | 38.970 | 77.653 | 21 | 0.06 | 0.01 |
| Cs | 1 | 2.961 | 5.418 | 39.070 | 77.705 | 32 | 0.08 | 0.02 |
| Cs | 1 | 2.962 | 5.171 | 39.035 | 77.686 | 28 | 0.07 | 0.02 |
| Cs | 1 | 2.886 | 5.501 | 39.087 | 77.714 | 34 | 0.09 | 0.02 |
| Cs | 1 | 2.891 | 5.344 | 39.051 | 77.694 | 29 | 0.08 | 0.02 |
| Cs | 1 | 2.909 | 5.538 | 39.087 | 77.713 | 33 | 0.09 | 0.02 |
| Cs | 1 | 2.948 | 5.463 | 39.059 | 77.698 | 30 | 0.08 | 0.02 |
| Cs | 1 | 2.796 | 5.031 | 39.033 | 77.686 | 28 | 0.07 | 0.02 |
| Cs | 1 | 2.989 | 5.298 | 39.042 | 77.690 | 28 | 0.08 | 0.02 |
| Cs | 1 | 2.877 | 4.671 | 38.983 | 77.661 | 22 | 0.06 | 0.02 |
| Cs | 1 | 2.969 | 4.660 | 38.992 | 77.665 | 23 | 0.06 | 0.02 |
| Cs | 1 | 2.898 | 5.602 | 39.099 | 77.720 | 35 | 0.09 | 0.02 |
| Cs | 1 | 2.953 | 4.970 | 38.996 | 77.666 | 23 | 0.06 | 0.02 |

### Limits

As a test, six supercells were drawn from the harmonic phonons' own distribution of displacements, with zero-point motion. This is the rms force that the harmonic constants miss in them, as a share of the whole, at the first of 100, 300 and 600 K where it passes 40%. The test's supercell is smaller than the phonons', and has harmonic constants of its own. A large share need not shift an element's mean frequency much.

| T (K) | All atoms of ordering F2-1 | H | Sc | Fe | Co | Ga | Cs |
| --- | --- | --- | --- | --- | --- | --- | --- |
| 100 | 39% | 38% | 39% | 34% | 38% | 45% | 43% |
| 300 | 44% | 45% | 40% | 39% | 35% | 57% | 51% |

| T (K) | All atoms of ordering F2-2 | H | Sc | Fe | Co | Ga | Cs |
| --- | --- | --- | --- | --- | --- | --- | --- |
| 100 | 37% | 36% | 38% | 35% | 38% | 38% | 42% |
| 300 | 48% | 49% | 43% | 42% | 42% | 52% | 53% |

The motion is harmonic, so the peaks are symmetric. These values have no error bar of their own. With the force constants interpolated between the supercell's own wave vectors, ordering F2-1 has imaginary modes down to 0.22i THz, which are left out of any sum that meets them. At q = (1/2, 1/2, 0) in the conventional cell's reciprocal axes, interpolation gives 0.22i THz, and a supercell that holds that wave vector gives 0.20i THz. So the potential has a weak instability there, and values that hang on the lowest modes are unsure. The potential has no spins, so magnetic order, its heat capacity and its coupling to the lattice are left out. In ordering F2-1 44% of the rms force at 300 K isn't harmonic, so its values at that temperature and above are rough. For Ga in ordering F2-1 45% of the rms force isn't harmonic at 100 K, so that element's motion is rough from there. In ordering F2-2 48% of the rms force at 300 K isn't harmonic, so its values at that temperature and above are rough. For Cs in ordering F2-2 42% of the rms force isn't harmonic at 100 K, so that element's motion is rough from there. No separate long-range electric term is added to the phonons, so the splitting of longitudinal from transverse optical modes is missing at Γ and rough near it. The Cs–H shell has no clear end, as the next distance after 3.539 Å is 3.615 Å. No G(r) is given for neutrons, since the mean scattering length that divides it is near zero or isn't tabulated. Hydrogen's ln β is rough, since it is first order in a mass that doubles.

## Optical properties of Cs16ScGaFeCoH28 in polymorph F2

Values are weighted means over 2 orderings of this polymorph, ordering F2-1 (P1) (64%) and ordering F2-2 (P1) (36%), which together stand for 100% of its weight at 300 K. Each one's share includes the orderings that it stands for, which have no DFT of their own.

### Ordering F2-1 (P1)

#### Set-up

The cell has 48 atoms, and these vectors in Å, which fix the axes x, y and z and all fractional coordinates: a₁ = (9.9016, 0.0368, 0.0005); a₂ = (3.8264, 10.8669, 0.0070); a₃ = (2.4877, 4.9704, 10.4911). The ground state is that of r²SCAN+rVV10 in VASP, at 600 eV on a 2×2×2 mesh, with 229 valence electrons. A Hubbard U − J of 1.5 eV on the d shell of Fe is added, as calculated in VASP for this composition, chosen within the range tried to match HSE06's moment, and the structure is kept as it was relaxed, without a U and with the relaxation's own spins. The spins are parallel, as in the relaxation, which need not be the lowest order.

```
       N       E                     dE             d eps       ncg     rms          rms(c)
DAV:   1     0.259453572817E+04    0.25945E+04   -0.92492E+04  7005   0.151E+03
DAV:   2    -0.148824323613E+03   -0.27434E+04   -0.25808E+04  9525   0.618E+02
DAV:   3    -0.635590206092E+03   -0.48677E+03   -0.48177E+03 10380   0.249E+02
DAV:   4    -0.665902360780E+03   -0.30312E+02   -0.30177E+02  8955   0.632E+01
DAV:   5    -0.667672810756E+03   -0.17704E+01   -0.17634E+01  9585   0.200E+01
DAV:   6    -0.667794261948E+03   -0.12145E+00   -0.12109E+00  7455   0.459E+00    0.456E+01
DAV:   7    -0.595507085622E+03    0.72287E+02   -0.10931E+02  9330   0.109E+02    0.285E+01
DAV:   8    -0.589395089066E+03    0.61120E+01   -0.20796E+01 10050   0.608E+01    0.241E+01
DAV:   9    -0.581534071505E+03    0.78610E+01   -0.32028E+01  8805   0.318E+01    0.152E+01
DAV:  10    -0.581510904108E+03    0.23167E-01   -0.10994E+01  9480   0.204E+01    0.109E+01
DAV:  11    -0.581445664223E+03    0.65240E-01   -0.81297E-01  9420   0.585E+00    0.836E+00
DAV:  12    -0.581513849953E+03   -0.68186E-01   -0.71289E-01  9330   0.655E+00    0.292E+00
DAV:  13    -0.581514512938E+03   -0.66299E-03   -0.19779E-01  9105   0.327E+00    0.134E+00
DAV:  14    -0.581503286347E+03    0.11227E-01   -0.55763E-02  9780   0.146E+00    0.952E-01
DAV:  15    -0.581503377012E+03   -0.90665E-04   -0.83360E-03  8250   0.443E-01    0.888E-01
DAV:  16    -0.581504947062E+03   -0.15701E-02   -0.47977E-03  8835   0.608E-01    0.523E-01
DAV:  17    -0.581503814577E+03    0.11325E-02   -0.63827E-03  8880   0.905E-01    0.188E-01
DAV:  18    -0.581503823449E+03   -0.88711E-05   -0.24630E-03  9060   0.341E-01    0.143E-01
DAV:  19    -0.581503881455E+03   -0.58006E-04   -0.41274E-04  9195   0.151E-01    0.958E-02
DAV:  20    -0.581503976726E+03   -0.95271E-04   -0.11980E-03  8445   0.177E-01    0.551E-02
DAV:  21    -0.581504072953E+03   -0.96227E-04   -0.49110E-04  8880   0.983E-02    0.451E-02
DAV:  22    -0.581504124913E+03   -0.51960E-04   -0.19562E-04  6105   0.756E-02    0.395E-02
DAV:  23    -0.581504209800E+03   -0.84887E-04   -0.40126E-04  7140   0.940E-02    0.374E-02
DAV:  24    -0.581504319577E+03   -0.10978E-03   -0.99258E-04  6885   0.136E-01    0.322E-02
DAV:  25    -0.581504387949E+03   -0.68372E-04   -0.34417E-04  6885   0.879E-02    0.307E-02
DAV:  26    -0.581504485675E+03   -0.97726E-04   -0.10470E-03  6870   0.137E-01    0.294E-02
DAV:  27    -0.581504616044E+03   -0.13037E-03   -0.91710E-03  7860   0.379E-01    0.354E-02
DAV:  28    -0.581504763176E+03   -0.14713E-03   -0.13876E-03  7575   0.151E-01    0.258E-02
DAV:  29    -0.581504823746E+03   -0.60570E-04   -0.43488E-04  7215   0.903E-02    0.192E-02
DAV:  30    -0.581504852677E+03   -0.28931E-04   -0.21908E-03  7185   0.187E-01    0.155E-02
DAV:  31    -0.581504873512E+03   -0.20835E-04   -0.18064E-03  7485   0.174E-01    0.126E-02
DAV:  32    -0.581504909257E+03   -0.35745E-04   -0.76437E-05  6210   0.438E-02    0.804E-03
DAV:  33    -0.581504912734E+03   -0.34771E-05   -0.19744E-05  4545   0.322E-02
   1 F= -.58150491E+03 E0= -.58150491E+03  d E =-.326310E-64  mag=     1.0000
```

Its density was then held while many empty bands were found on other meshes. ε₂ is the sum of the squared dipoles of all the vertical transitions at each energy, integrated by tetrahedra, and ε₁ follows from it by the Kramers–Kronig relation. This treats electrons and holes as independent, so it has no excitons, no local fields and no transitions that need a phonon. These are the optical run's main settings.

```
ENCUT = 600
NBANDS = 428
ISMEAR = -5
SIGMA = 0.03
ISPIN = 2
LDAU = True
LDAUL = -1 -1 2 -1 -1 -1
LDAUU = 0.0 0.0 1.5 0.0 0.0 0.0
METAGGA = R2SCAN
LUSE_VDW = True
BPARAM = 11.95
CPARAM = 0.0093
ICHARG = 11
LOPTICS = True
OMEGAMAX = 120
NEDOS = 12001
CSHIFT = 1e-06
```

#### Convergence

On the 2×2×2 mesh VASP's real part begins with the static tensor:

```
  frequency dependent      REAL DIELECTRIC FUNCTION (independent particle, no local field effects) density-density
     E(ev)        X           Y           Z          XY          YZ          ZX
    0.000000    3.213910    3.285922    3.208042    0.041559   -0.008220   -0.000821
```

On the 3×3×2 mesh VASP's real part begins with the static tensor:

```
  frequency dependent      REAL DIELECTRIC FUNCTION (independent particle, no local field effects) density-density
     E(ev)        X           Y           Z          XY          YZ          ZX
    0.000000    3.218811    3.291325    3.212818    0.041916   -0.007844   -0.001368
```

| Mesh | Distinct points | Bands | Complete to (eV) | Least direct gap (eV) | ε₁(0) along x | Along y | Along z | Mean |
| --- | --- | --- | --- | --- | --- | --- | --- | --- |
| 2×2×2 | 8 | 480 | 20.72 | 2.231 | 3.214 | 3.286 | 3.208 | 3.236 |
| 3×3×2 | 10 | 480 | 20.73 | 2.231 | 3.219 | 3.291 | 3.213 | 3.241 |

A run is complete up to its top band's lowest level, measured from the valence top. VASP rounds the number of bands up to suit its processors, so two meshes can have unlike numbers. The finer mesh is the one used from here on. As a check, the static limit was also summed directly from the dipoles at the mesh's points, as ε = 1 + (8π e²/V) Σ w r²/ΔE, where r² is the squared dipole as a mean over x, y and z, with e² = 14.400 eV Å, V = 1127.02 Å³ and w each point's weight with its spins. That gives 3.234, against 3.241 from VASP. Up to 18 eV, where both runs are complete, this sum is 3.131 on the coarser mesh and 3.130 on the finer. The table shows how this sum and the oscillator strengths build up with the transitions' energy.

| Up to (eV) | ε₁(0) so far | Electrons' worth of strength |
| --- | --- | --- |
| 3 | 1.022 | 0.14 |
| 4 | 1.190 | 1.91 |
| 5 | 1.537 | 7.77 |
| 6 | 1.813 | 14.57 |
| 7 | 2.039 | 22.36 |
| 8 | 2.223 | 30.77 |
| 9 | 2.343 | 37.82 |
| 10 | 2.423 | 43.63 |
| 12 | 2.574 | 59.06 |
| 14 | 2.842 | 95.98 |
| 16 | 3.019 | 128.26 |
| 18 | 3.130 | 154.06 |
| 20 | 3.177 | 167.73 |
| 22 | 3.201 | 176.33 |
| 24 | 3.214 | 181.83 |
| 26 | 3.221 | 185.43 |
| 28 | 3.225 | 188.23 |
| 30 | 3.228 | 190.01 |
| all | 3.234 | 197.14 |

A complete set of bands would give about the cell's 229 electrons, so 32 are missing, all in transitions above 20.73 eV. One electron's strength at the energy ΔE adds (4π e² ħ²/mV)/ΔE² = 1.22 eV²/ΔE² to the static permittivity. So the permittivity here is too low, by at most 32 × 1.22/20.73² = 0.09, and by less as far as those transitions lie higher.

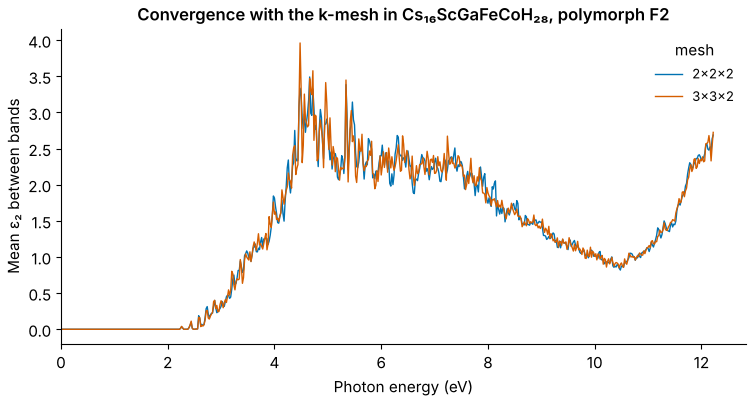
Ordering F2-1 (P1). The mean ε₂ of transitions between bands on each k-mesh, as calculated, with no shift and no further smoothing.

#### The gap

The band edges were sought on the finer mesh and in a further run at the held density, at Γ and at the points where the band edges lay without a U. These are VASP's levels in eV round the gap, where the edges and the least direct gap lie.

```
 spin component 2
 k-point     2 :       0.0000    0.0000    0.0000
  band No.  band energies     occupation
    113       1.2023      1.00000
    114       1.3512      1.00000
    115       3.6116      0.00000
    116       3.7896      0.00000
 spin component 2
 k-point     1 :       0.0000    0.0000    0.5000
  band No.  band energies     occupation
    113       1.1996      1.00000
    114       1.3511      1.00000
    115       3.5820      0.00000
    116       3.7796      0.00000
```

So r²SCAN+rVV10+U has the valence top at Γ, spin 2 and the conduction bottom at (0, 0, 0.5), spin 2, and its gap is 3.5820 − 1.3512 = 2.231 eV. The least direct gap is 2.231 eV, at (0, 0, 0.5), spin 2.

A semilocal functional tends to make gaps too narrow, so the levels were calculated again in the hybrid HSE06, with no U. A gap needs fewer k-points than a spectrum does. It was run at 500 eV on a 2×2×2 mesh, with the points where the band edges lay without a U added at no weight where the mesh lacks them. r²SCAN+U was run first with the same settings and no rVV10, to give the starting orbitals and a gap to compare with.

```
 spin component 1
 k-point     1 :       0.0000    0.0000    0.0000
  band No.  band energies     occupation
    114       0.9808      1.00000
    115       1.0035      1.00000
    116       3.7626      0.00000
    117       3.7775      0.00000
 k-point     2 :       0.5000    0.0000    0.0000
  band No.  band energies     occupation
    114       0.9964      1.00000
    115       1.0035      1.00000
    116       3.7374      0.00000
    117       3.8233      0.00000
 k-point     3 :       0.0000    0.5000    0.0000
  band No.  band energies     occupation
    114       0.9731      1.00000
    115       1.0008      1.00000
    116       3.7781      0.00000
    117       3.9221      0.00000
 k-point     4 :       0.5000    0.5000    0.0000
  band No.  band energies     occupation
    114       0.9692      1.00000
    115       0.9962      1.00000
    116       3.7844      0.00000
    117       3.9195      0.00000
 k-point     5 :       0.0000    0.0000    0.5000
  band No.  band energies     occupation
    114       1.0028      1.00000
    115       1.0358      1.00000
    116       3.7391      0.00000
    117       3.7696      0.00000
 k-point     6 :       0.5000    0.0000    0.5000
  band No.  band energies     occupation
    114       0.9964      1.00000
    115       1.0232      1.00000
    116       3.7478      0.00000
    117       3.8000      0.00000
 k-point     7 :       0.0000    0.5000    0.5000
  band No.  band energies     occupation
    114       0.9710      1.00000
    115       1.0010      1.00000
    116       3.7760      0.00000
    117       3.9046      0.00000
 k-point     8 :       0.5000    0.5000    0.5000
  band No.  band energies     occupation
    114       0.9703      1.00000
    115       0.9969      1.00000
    116       3.7582      0.00000
    117       3.9131      0.00000
 spin component 2
 k-point     1 :       0.0000    0.0000    0.0000
  band No.  band energies     occupation
    113       1.2255      1.00000
    114       1.3751      1.00000
    115       3.6679      0.00000
    116       3.8421      0.00000
 k-point     2 :       0.5000    0.0000    0.0000
  band No.  band energies     occupation
    113       1.2165      1.00000
    114       1.3706      1.00000
    115       3.7024      0.00000
    116       3.8324      0.00000
 k-point     3 :       0.0000    0.5000    0.0000
  band No.  band energies     occupation
    113       1.2277      1.00000
    114       1.3706      1.00000
    115       3.6507      0.00000
    116       3.8267      0.00000
 k-point     4 :       0.5000    0.5000    0.0000
  band No.  band energies     occupation
    113       1.2191      1.00000
    114       1.3644      1.00000
    115       3.6905      0.00000
    116       3.8215      0.00000
 k-point     5 :       0.0000    0.0000    0.5000
  band No.  band energies     occupation
    113       1.2229      1.00000
    114       1.3741      1.00000
    115       3.6416      0.00000
    116       3.8302      0.00000
 k-point     6 :       0.5000    0.0000    0.5000
  band No.  band energies     occupation
    113       1.2163      1.00000
    114       1.3720      1.00000
    115       3.6699      0.00000
    116       3.8194      0.00000
 k-point     7 :       0.0000    0.5000    0.5000
  band No.  band energies     occupation
    113       1.2291      1.00000
    114       1.3703      1.00000
    115       3.6545      0.00000
    116       3.8478      0.00000
 k-point     8 :       0.5000    0.5000    0.5000
  band No.  band energies     occupation
    113       1.2219      1.00000
    114       1.3652      1.00000
    115       3.6856      0.00000
    116       3.8461      0.00000
```

Its gap is 3.6416 − 1.3751 = 2.266 eV, and its least direct gap among these few points 2.268 eV. The hybrid then took these settings and cycles.

```
ENCUT = 500
NBANDS = 150
ISPIN = 2
GGA = PE
LHFCALC = True
HFSCREEN = 0.20787
PRECFOCK = Fast
```

```
       N       E                     dE             d eps       ncg     rms          rms(c)
DAV:   1    -0.195843984606E+03   -0.19584E+03   -0.57831E+00  7650   0.150E+01    0.370E+01
DAV:   2    -0.195913643109E+03   -0.69659E-01   -0.44930E-01  8985   0.465E+00    0.411E+01
DAV:   3    -0.195909781473E+03    0.38616E-02   -0.35648E-02  8310   0.122E+00    0.318E+01
DAV:   4    -0.195907612272E+03    0.21692E-02   -0.13541E-02  7965   0.768E-01    0.252E+01
DAV:   5    -0.195907488725E+03    0.12355E-03   -0.41179E-03  6000   0.374E-01    0.191E+01
DAV:   6    -0.195907578205E+03   -0.89480E-04   -0.14919E-03  5055   0.419E-01    0.145E+01
DAV:   7    -0.195907696868E+03   -0.11866E-03   -0.82095E-04  4560   0.332E-01
   1 F= -.19590770E+03 E0= -.19590770E+03  d E =-.248015E-66  mag=     1.0000
```

These are its levels at every point that was run.

```
 spin component 1
 k-point     1 :       0.0000    0.0000    0.0000
  band No.  band energies     occupation
    114       0.4697      1.00000
    115       0.5179      1.00000
    116       4.1221      0.00000
    117       4.1484      0.00000
 k-point     2 :       0.5000    0.0000    0.0000
  band No.  band energies     occupation
    114       0.4541      1.00000
    115       0.5434      1.00000
    116       4.0835      0.00000
    117       4.2090      0.00000
 k-point     3 :       0.0000    0.5000    0.0000
  band No.  band energies     occupation
    114       0.3142      1.00000
    115       0.4152      1.00000
    116       4.1544      0.00000
    117       4.2915      0.00000
 k-point     4 :       0.5000    0.5000    0.0000
  band No.  band energies     occupation
    114       0.3060      1.00000
    115       0.4039      1.00000
    116       4.1535      0.00000
    117       4.3048      0.00000
 k-point     5 :       0.0000    0.0000    0.5000
  band No.  band energies     occupation
    114       0.4676      1.00000
    115       0.5876      1.00000
    116       4.0790      0.00000
    117       4.1356      0.00000
 k-point     6 :       0.5000    0.0000    0.5000
  band No.  band energies     occupation
    114       0.5124      1.00000
    115       0.5699      1.00000
    116       4.1015      0.00000
    117       4.1613      0.00000
 k-point     7 :       0.0000    0.5000    0.5000
  band No.  band energies     occupation
    114       0.3246      1.00000
    115       0.4123      1.00000
    116       4.1412      0.00000
    117       4.2992      0.00000
 k-point     8 :       0.5000    0.5000    0.5000
  band No.  band energies     occupation
    114       0.3017      1.00000
    115       0.4059      1.00000
    116       4.1100      0.00000
    117       4.3247      0.00000
 spin component 2
 k-point     1 :       0.0000    0.0000    0.0000
  band No.  band energies     occupation
    113       0.4710      1.00000
    114       0.5209      1.00000
    115       4.1183      0.00000
    116       4.2593      0.00000
 k-point     2 :       0.5000    0.0000    0.0000
  band No.  band energies     occupation
    113       0.4541      1.00000
    114       0.5451      1.00000
    115       4.1537      0.00000
    116       4.2495      0.00000
 k-point     3 :       0.0000    0.5000    0.0000
  band No.  band energies     occupation
    113       0.3808      1.00000
    114       0.4199      1.00000
    115       4.0967      0.00000
    116       4.2333      0.00000
 k-point     4 :       0.5000    0.5000    0.0000
  band No.  band energies     occupation
    113       0.3769      1.00000
    114       0.4076      1.00000
    115       4.1489      0.00000
    116       4.2571      0.00000
 k-point     5 :       0.0000    0.0000    0.5000
  band No.  band energies     occupation
    113       0.4674      1.00000
    114       0.5879      1.00000
    115       4.0733      0.00000
    116       4.2322      0.00000
 k-point     6 :       0.5000    0.0000    0.5000
  band No.  band energies     occupation
    113       0.5147      1.00000
    114       0.5728      1.00000
    115       4.1047      0.00000
    116       4.2565      0.00000
 k-point     7 :       0.0000    0.5000    0.5000
  band No.  band energies     occupation
    113       0.3754      1.00000
    114       0.4187      1.00000
    115       4.1041      0.00000
    116       4.2833      0.00000
 k-point     8 :       0.5000    0.5000    0.5000
  band No.  band energies     occupation
    113       0.3764      1.00000
    114       0.4136      1.00000
    115       4.1293      0.00000
    116       4.3032      0.00000
```

The valence top lies at (0, 0, 0.5) in spin 2 and the conduction bottom at (0, 0, 0.5) in spin 2, so the gap is 4.0733 − 0.5879 = 3.485 eV. Among these points the least direct gap is 3.485 eV, at (0, 0, 0.5). At the same settings the hybrid thus changes the gap by +1.219 eV. Those settings, with no rVV10, a lower cutoff and fewer points, take the gap from r²SCAN+rVV10+U's 2.231 to 2.267 eV, which no error bar here covers. Against the gap of the spectrum's own bands, HSE06's lies 3.4854 − 2.2308 = 1.2546 eV higher. Moving all their empty levels up by that puts their least direct gap at 2.231 + 1.255 = 3.49 eV.

These are the gaps within each spin, from the levels of those two runs.

| Spin | r²SCAN+U (eV) | HSE06 (eV) | Change |
| --- | --- | --- | --- |
| 1 | 2.701 | 3.491 | +0.790 |
| 2 | 2.266 | 3.485 | +1.219 |

So one shift doesn't suit every transition. The table of error bars also has the values with all of them moved by 0.790 eV, which shows what that could do to the permittivity and index, and doesn't apply to the edge.

For an error bar both were run again on a 1×1×1 mesh. First r²SCAN+U, then HSE06:

```
 spin component 2
 k-point     1 :       0.0000    0.0000    0.0000
  band No.  band energies     occupation
    113       1.2239      1.00000
    114       1.3721      1.00000
    115       3.6661      0.00000
    116       3.8416      0.00000
 spin component 2
 k-point     2 :       0.0000    0.0000    0.5000
  band No.  band energies     occupation
    113       1.2211      1.00000
    114       1.3714      1.00000
    115       3.6397      0.00000
    116       3.8298      0.00000
```

```
 spin component 2
 k-point     2 :       0.0000    0.0000    0.5000
  band No.  band energies     occupation
    113       0.4685      1.00000
    114       0.5887      1.00000
    115       4.0708      0.00000
    116       4.2311      0.00000
```

Here the gaps are 3.6397 − 1.3721 = 2.268 eV and 4.0708 − 0.5887 = 3.482 eV, so the hybrid's change is +1.215 eV. HSE06's gaps on the two meshes differ by |3.4854 − 3.4821| = 0.0033 eV.

Spin–orbit coupling was left out, since without a U no p, d or f shell of arsenic or a heavier element makes up 5% of either band edge.

#### Which transitions are allowed

A transition's oscillator strength along an axis is f = ΔE |r|² / (ħ²/2m), with r the dipole between its two states, read from VASP's file WAVEDER. It is added up over degenerate levels, for one spin. ħ²/2m is 3.810 eV Å². Here and below, physical constants are CODATA's. V1 is the highest filled band and C1 the lowest empty one. Here a transition counts as allowed if f reaches 0.05 along some axis, as forbidden if it stays under 0.001, and as weak in between. These are the lowest at the points of the further run, among those from at most the 11 highest filled bands to at most the 7 lowest empty ones, with r²SCAN+rVV10+U's own energies.

At (0, 0, 0.5):

| ΔE (eV) | Spin | From | To | r² along x, y, z (Å²) | f along x | f along y | f along z | Kind |
| --- | --- | --- | --- | --- | --- | --- | --- | --- |
| 2.231 | 2 | V1 (Fe d 93%) | C1 (Fe d 55% and Sc d 23%) | 0.0080, 0.0022, 0.0001 | 0.0047 | 0.0013 | 0.0001 | weak |
| 2.382 | 2 | V2 (Fe d 92%) | C1 (Fe d 55% and Sc d 23%) | 0.0002, 0.0027, 0.0001 | 0.0001 | 0.0017 | 0.0001 | weak |
| 2.428 | 2 | V1 (Fe d 93%) | C2 (Co d 33%, Sc d 25%, Fe d 16% and Cs d 12%) | 0.0154, 0.0091, 0.0000 | 0.0098 | 0.0058 | 0.0000 | weak |
| 2.501 | 2 | V1 (Fe d 93%) | C3 (Fe d 39%, Co d 25%, Cs d 11% and Sc d 10%) | 0.0000, 0.0005, 0.0002 | 0.0000 | 0.0003 | 0.0001 | forbidden |
| 2.571 | 2 | V3 (H s 64% and Cs p 22%) | C1 (Fe d 55% and Sc d 23%) | 0.0008, 0.0284, 0.0295 | 0.0005 | 0.0191 | 0.0199 | weak |
| 2.580 | 2 | V2 (Fe d 92%) | C2 (Co d 33%, Sc d 25%, Fe d 16% and Cs d 12%) | 0.0096, 0.0073, 0.0016 | 0.0065 | 0.0049 | 0.0011 | weak |
| 2.609 | 2 | V4 (Co d 93%) | C1 (Fe d 55% and Sc d 23%) | 0.0001, 0.0043, 0.0003 | 0.0000 | 0.0029 | 0.0002 | weak |
| 2.640 | 2 | V5 (Co d 90%) | C1 (Fe d 55% and Sc d 23%) | 0.0008, 0.0002, 0.0075 | 0.0005 | 0.0002 | 0.0052 | weak |
| 2.652 | 2 | V2 (Fe d 92%) | C3 (Fe d 39%, Co d 25%, Cs d 11% and Sc d 10%) | 0.0023, 0.0039, 0.0000 | 0.0016 | 0.0027 | 0.0000 | weak |
| 2.667 | 1 | V1 (H s 65% and Cs p 23%) | C1 (Fe d 27%, Co d 27%, Sc d 14% and Cs d 12%) | 0.0003, 0.0421, 0.1004 | 0.0002 | 0.0295 | 0.0703 | allowed |
| 2.687 | 2 | V6 (H s 46%, Co d 29% and Cs p 17%) | C1 (Fe d 55% and Sc d 23%) | 0.0016, 0.0006, 0.0102 | 0.0012 | 0.0004 | 0.0072 | weak |
| 2.700 | 1 | V1 (H s 65% and Cs p 23%) | C2 (Sc d 30%, Co d 24%, Fe d 20% and Cs d 11%) | 0.0003, 0.0004, 0.0130 | 0.0002 | 0.0003 | 0.0092 | weak |

At Γ:

| ΔE (eV) | Spin | From | To | r² along x, y, z (Å²) | f along x | f along y | f along z | Kind |
| --- | --- | --- | --- | --- | --- | --- | --- | --- |
| 2.260 | 2 | V1 (Fe d 93%) | C1 (Fe d 55% and Sc d 27%) | 0.0085, 0.0032, 0.0001 | 0.0050 | 0.0019 | 0.0000 | weak |
| 2.409 | 2 | V2 (Fe d 92%) | C1 (Fe d 55% and Sc d 27%) | 0.0002, 0.0021, 0.0003 | 0.0001 | 0.0013 | 0.0002 | weak |
| 2.438 | 2 | V1 (Fe d 93%) | C2 (Co d 32%, Fe d 21%, Sc d 20% and Cs d 12%) | 0.0121, 0.0106, 0.0000 | 0.0078 | 0.0067 | 0.0000 | weak |
| 2.537 | 2 | V1 (Fe d 93%) | C3 (Fe d 37%, Co d 24%, Sc d 15% and Cs d 11%) | 0.0010, 0.0008, 0.0001 | 0.0007 | 0.0006 | 0.0001 | forbidden |
| 2.587 | 2 | V2 (Fe d 92%) | C2 (Co d 32%, Fe d 21%, Sc d 20% and Cs d 12%) | 0.0052, 0.0079, 0.0001 | 0.0035 | 0.0054 | 0.0001 | weak |
| 2.636 | 2 | V3 (Co d 87%) | C1 (Fe d 55% and Sc d 27%) | 0.0010, 0.0019, 0.0002 | 0.0007 | 0.0013 | 0.0001 | weak |
| 2.658 | 2 | V4 (Co d 42%, H s 37% and Cs p 13%) | C1 (Fe d 55% and Sc d 27%) | 0.0000, 0.0061, 0.0000 | 0.0000 | 0.0042 | 0.0000 | weak |
| 2.678 | 2 | V5 (Co d 90%) | C1 (Fe d 55% and Sc d 27%) | 0.0000, 0.0079, 0.0007 | 0.0000 | 0.0056 | 0.0005 | weak |
| 2.685 | 2 | V2 (Fe d 92%) | C3 (Fe d 37%, Co d 24%, Sc d 15% and Cs d 11%) | 0.0058, 0.0044, 0.0013 | 0.0041 | 0.0031 | 0.0009 | weak |
| 2.711 | 2 | V6 (H s 64% and Cs p 22%) | C1 (Fe d 55% and Sc d 27%) | 0.0034, 0.0095, 0.0001 | 0.0024 | 0.0067 | 0.0001 | weak |
| 2.722 | 1 | V1 (Co d 86%) | C1 (Fe d 30%, Co d 27%, Cs d 14% and Sc d 11%) | 0.0005, 0.0117, 0.0131 | 0.0004 | 0.0084 | 0.0094 | weak |
| 2.742 | 1 | V2 (Co d 41%, H s 38% and Cs p 14%) | C1 (Fe d 30%, Co d 27%, Cs d 14% and Sc d 11%) | 0.0021, 0.0002, 0.0778 | 0.0015 | 0.0002 | 0.0560 | allowed |

The lowest transition, at (0, 0, 0.5), goes from Fe d 93% to Fe d 55% and Sc d 23%. It is weak, with f = 0.005 along x. The lowest allowed one at the points listed lies 0.436 eV higher, at (0, 0, 0.5).

#### The spectrum

These are rows of VASP's imaginary part, every 0.1 eV and then every 0.5, on the 3×3×2 mesh, from just under the gap, before any shift.

```
  frequency dependent IMAGINARY DIELECTRIC FUNCTION (independent particle, no local field effects) density-density
     E(ev)      X         Y         Z        XY        YZ        ZX
    2.000000    0.000000    0.000000    0.000000    0.000000    0.000000    0.000000
    2.100000    0.000000    0.000000    0.000000    0.000000    0.000000    0.000000
    2.200000    0.000000    0.000000    0.000000    0.000000    0.000000    0.000000
    2.300000    0.000000    0.000000    0.000000    0.000000    0.000000    0.000000
    2.400000    0.005576    0.064974    0.002265    0.016945   -0.007114   -0.001338
    2.500000    0.000000    0.000000    0.000000    0.000000    0.000000    0.000000
    2.600000    0.063367    0.240728    0.025786    0.103904   -0.005190   -0.009236
    2.700000    0.039869    0.095738    0.219470    0.000825    0.010210    0.028631
    2.800000    0.095123    0.183437    0.304638    0.008332    0.023976   -0.020613
    2.900000    0.161783    0.346283    0.287170    0.066674   -0.005213   -0.013370
    3.000000    0.231427    0.339314    0.574411    0.051052   -0.095680    0.042116
    3.100000    0.290405    0.257525    0.463037    0.063163   -0.055936    0.033423
    3.200000    0.678971    0.696179    1.134863    0.112393    0.002477   -0.070732
    3.300000    0.568578    0.584071    0.964363    0.062282    0.014690    0.005435
    3.400000    0.476805    0.640617    0.688427    0.049216   -0.072430   -0.072989
    3.500000    1.134249    0.919281    0.931299   -0.133009   -0.020833   -0.220462
    3.600000    1.135961    1.229707    0.993208   -0.020568    0.119795   -0.119472
    3.700000    1.731895    1.166096    1.125123    0.031048    0.029401    0.166690
    3.800000    1.305398    1.055332    1.151636   -0.116191    0.097084    0.104017
    3.900000    1.874015    1.531772    1.387126    0.069321    0.107218    0.247496
    4.000000    1.650980    1.425995    1.768357   -0.005069   -0.297774    0.166441
    4.100000    1.808945    1.367190    1.469211   -0.157402    0.099945    0.246006
    4.200000    1.948199    1.981549    1.610232    0.066882   -0.038651    0.033622
    4.300000    1.978265    2.560743    1.767902    0.125431   -0.124191    0.182783
    4.400000    2.103507    2.415875    1.903117    0.265792    0.140689   -0.015582
    4.500000    2.906956    3.914885    3.270054   -0.869319    0.651856    0.052768
    4.600000    2.997336    3.184384    2.400394    0.189600    0.171326   -0.032837
    4.700000    2.517346    3.596428    3.044343    0.147227   -0.405361   -0.533757
    4.800000    2.117057    2.676623    2.001229   -0.254737    0.057054   -0.105339
    4.900000    2.660673    3.322897    2.146308    0.214059   -0.220697    0.069093
    5.000000    2.433911    3.111968    2.501398    0.377739   -0.110249   -0.277222
    5.100000    2.186926    3.191675    2.312232    0.205288   -0.327727   -0.057357
    5.200000    1.881131    2.588062    2.117904   -0.184853   -0.213611    0.001050
    5.300000    2.134654    1.921066    2.616430   -0.078890   -0.147376   -0.265382
    5.400000    2.551594    2.248516    2.496967   -0.194573   -0.213077    0.227306
    5.500000    3.158996    2.363735    2.483949   -0.274560   -0.081823   -0.087710
    5.600000    1.916680    2.185772    3.338655    0.051261    0.100659    0.605619
    5.700000    2.044858    2.332560    2.529625    0.024197   -0.039660   -0.109222
    5.800000    2.288106    2.180093    2.564668    0.165073   -0.197596   -0.224734
    5.900000    2.195957    1.679269    2.012073    0.017615    0.005031    0.108481
    6.000000    2.031206    2.300441    1.908807    0.445790   -0.114362    0.031865
    6.100000    2.467687    2.687171    2.529844    0.504302   -0.116341    0.083811
    6.200000    2.161109    2.734874    2.281996    0.342311   -0.261452   -0.156163
    6.300000    2.416769    2.653636    2.234249    0.442387   -0.257821   -0.097583
    6.400000    2.869896    2.829635    2.664673    0.381972   -0.361599    0.167594
    6.500000    2.384275    2.380472    2.455681    0.157327   -0.197641   -0.001991
    6.600000    2.283507    1.988903    2.021632    0.020166   -0.082992    0.058070
    6.700000    2.099319    1.965672    2.301921    0.006794   -0.104916   -0.216925
    6.800000    2.045109    2.253503    2.269725    0.272606    0.073945   -0.072113
    6.900000    2.051402    2.256158    1.954409    0.176828   -0.032087   -0.059066
    7.000000    1.915655    2.203668    2.225049    0.121941    0.066949   -0.159146
    7.100000    2.226104    2.340165    2.510961   -0.017869    0.196611    0.041321
    7.200000    2.072248    2.278236    2.202181    0.081388    0.162190   -0.085021
    7.300000    2.332026    2.420148    2.136417    0.034545    0.238404   -0.142272
    7.400000    2.557444    2.034137    2.351583    0.025027   -0.014031   -0.043716
    7.500000    2.360611    2.239214    2.191613    0.069008    0.157242   -0.347699
    7.600000    1.874989    2.067478    1.914249   -0.144633    0.202329   -0.120649
    7.700000    1.902906    2.291210    2.000924   -0.145694    0.103055   -0.116988
    7.800000    1.960951    2.185071    2.190620   -0.065586    0.305637   -0.138649
    7.900000    1.936864    1.934370    1.712341    0.025169   -0.104702    0.010416
    8.000000    1.821258    2.037602    1.800717    0.081623    0.032472   -0.181521
    8.100000    2.077837    1.636039    1.608807   -0.036684    0.072869   -0.204313
    8.200000    1.634140    1.658338    1.647000   -0.010259    0.096956   -0.130450
    8.300000    1.601226    1.664086    1.647203   -0.080152    0.037223   -0.026625
    8.400000    1.287838    1.638567    1.774525    0.019680    0.015018   -0.115700
    8.500000    1.595674    1.665382    1.466716    0.070425    0.060581   -0.047983
    8.600000    1.507986    1.508770    1.699541    0.034780   -0.066280    0.107770
    8.700000    1.429351    1.437519    1.538925   -0.006494    0.006817   -0.019821
    8.800000    1.403885    1.523976    1.555671    0.065297   -0.124758   -0.008339
    8.900000    1.345609    1.550757    1.367485    0.034304    0.014516   -0.072886
    9.000000    1.402280    1.465595    1.329333    0.045540   -0.024831    0.076136
    9.100000    1.244625    1.508782    1.381467    0.001493   -0.055106   -0.006709
    9.200000    1.321162    1.403469    1.207928   -0.013728    0.026183    0.047961
    9.300000    1.290741    1.230524    1.283974    0.011646    0.001779    0.117965
    9.400000    1.194896    1.404221    1.099221   -0.011489    0.039430   -0.080241
    9.500000    1.260020    1.198109    1.013005    0.107989   -0.072893    0.077015
    9.600000    1.094038    1.014819    1.124510   -0.032245   -0.067376    0.050178
    9.700000    1.100307    1.103636    1.096559    0.034314   -0.037157    0.079713
    9.800000    1.115101    1.080216    1.036868   -0.040485    0.003650    0.032054
    9.900000    0.897764    0.998193    1.030191    0.002858    0.003419    0.030517
   10.000000    1.010054    0.973455    0.935607   -0.043012   -0.051859    0.001799
   10.100000    0.979118    0.944392    0.952255    0.025602   -0.021328    0.072978
   10.200000    1.012492    0.884317    0.986026   -0.060738   -0.044300    0.066475
   10.300000    0.987864    0.917702    0.957876   -0.026683   -0.109327    0.049244
   10.400000    0.915725    0.915055    0.869520   -0.016585    0.024096    0.021934
   10.500000    0.865962    0.817145    1.070725    0.003067   -0.040431    0.018461
   10.600000    0.787382    0.852612    0.982108    0.009123   -0.059953    0.044352
   10.700000    0.966837    0.987103    1.077517   -0.072217   -0.047415    0.111234
   10.800000    0.986095    0.997745    1.161101   -0.069073    0.015745    0.052799
   10.900000    1.083563    0.877554    1.112748   -0.033775   -0.019350    0.039795
   11.000000    1.237971    1.046443    1.123752   -0.056572    0.013845    0.050070
   11.100000    1.191709    1.158621    1.255800   -0.133912    0.079531    0.019205
   11.200000    1.272666    1.244111    1.374462   -0.007497    0.023511    0.065344
   11.300000    1.467295    1.313037    1.607545   -0.008032    0.017452    0.129887
   11.400000    1.482069    1.317036    1.558099   -0.092167    0.034206    0.035941
   11.500000    1.545158    1.284794    1.639213   -0.153560   -0.036970    0.206417
   11.600000    1.806747    1.751418    1.832254   -0.094634    0.148553    0.165431
   11.700000    2.069189    1.768018    2.023849   -0.131443    0.158045    0.195870
   11.800000    2.393403    2.240608    2.303462   -0.002977    0.109258   -0.035484
   11.900000    2.564160    2.084826    2.097883    0.014670    0.074244   -0.001122
   12.000000    2.487190    2.275235    2.179641   -0.066712    0.076882    0.091018
   12.100000    2.595081    2.699092    2.387405    0.004525    0.030645    0.098314
   12.200000    2.484575    2.725809    2.324448   -0.010143    0.284776    0.105274
   12.500000    2.915258    2.553067    2.353477   -0.107026    0.016416    0.051584
   13.000000    2.574037    2.673385    2.601098   -0.065088   -0.114753    0.067424
   13.500000    2.694469    2.717101    2.477730    0.145788   -0.102501   -0.040254
   14.000000    2.453119    2.347860    2.438890    0.187593   -0.042617   -0.043675
   14.500000    2.257736    2.202662    2.205373    0.034376   -0.019573    0.076529
   15.000000    2.014554    2.013802    1.809730    0.077489    0.067835   -0.069818
   15.500000    1.942538    1.958353    1.718647   -0.040549   -0.037682    0.010303
   16.000000    1.862825    1.700712    1.740714   -0.089280    0.050806    0.022663
   16.500000    1.661884    1.703944    1.733909   -0.056868   -0.007846    0.045242
   17.000000    1.424734    1.627463    1.597877   -0.046364    0.002237   -0.038633
   17.500000    1.224376    1.212309    1.293590   -0.033064   -0.002483   -0.008777
   18.000000    0.971502    0.904603    1.008915   -0.032316    0.040154   -0.048252
   18.500000    0.720990    0.730873    0.761007   -0.007704   -0.031455   -0.036559
   19.000000    0.724097    0.671466    0.677570    0.043567    0.036028   -0.011899
   19.500000    0.537167    0.553018    0.617801    0.002578   -0.021171    0.005417
   20.000000    0.469394    0.500187    0.479818   -0.007183    0.022141   -0.004959
   20.500000    0.425143    0.426772    0.443115   -0.006313   -0.003887   -0.010517
```

Every transition under 30 eV was moved up by the 1.255 eV that brings the gap to HSE06's, with its dipole kept, and ε₁ was found again. That takes the mean static permittivity from 3.24 to 2.91, with principal values from 2.88 to 2.96.

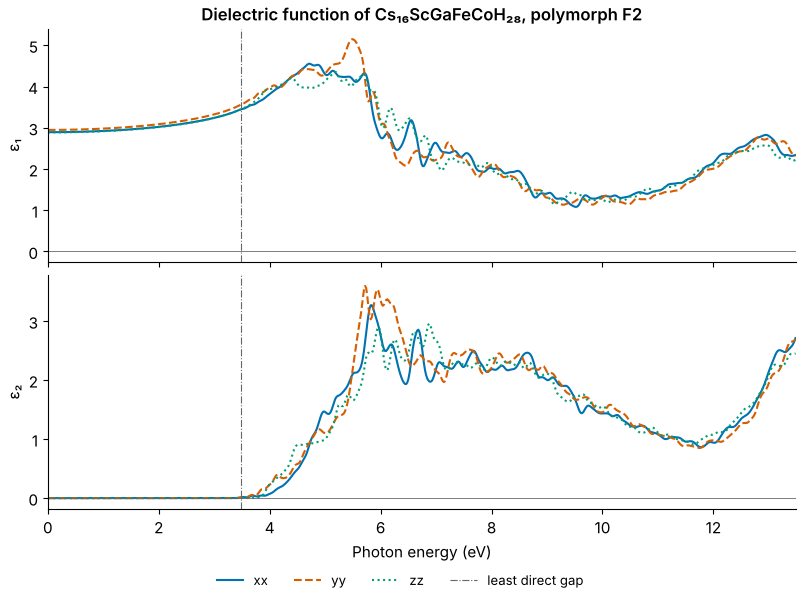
Ordering F2-1 (P1). The real (top) and imaginary (bottom) diagonal parts of the dielectric tensor from independent transitions in r²SCAN+rVV10+U, moved up by 1.25 eV to HSE06's gap, smoothed by 0.05 eV.

The table gives the tensor that results, in the axes above, each value as a mean over 0.02 eV. The complex index is n + ik = √ε, the absorption coefficient is α = 4πk/λ, and the reflectance face on is |(√ε − 1)/(√ε + 1)|². In the table n, k and α are those of the mean of the tensor's diagonal, and R is the mean over its three principal polarisations.

| Energy (eV) | ε₁ xx | ε₁ yy | ε₁ zz | ε₁ xy | ε₁ xz | ε₁ yz | ε₂ xx | ε₂ yy | ε₂ zz | ε₂ xy | ε₂ xz | ε₂ yz | n | k | α (1/µm) | R (%) |
| --- | --- | --- | --- | --- | --- | --- | --- | --- | --- | --- | --- | --- | --- | --- | --- | --- |
| 0.0 | 2.89 | 2.95 | 2.89 | 0.03 | 0.00 | -0.01 | 0.00 | 0.00 | 0.00 | 0.00 | 0.00 | 0.00 | 1.705 | 0.000 | 0.00 | 6.8 |
| 0.5 | 2.90 | 2.96 | 2.89 | 0.03 | 0.00 | -0.01 | 0.00 | 0.00 | 0.00 | 0.00 | 0.00 | 0.00 | 1.708 | 0.000 | 0.00 | 6.8 |
| 1.0 | 2.92 | 2.98 | 2.92 | 0.03 | 0.00 | -0.01 | 0.00 | 0.00 | 0.00 | 0.00 | 0.00 | 0.00 | 1.714 | 0.000 | 0.00 | 6.9 |
| 1.5 | 2.96 | 3.02 | 2.96 | 0.03 | 0.00 | -0.01 | 0.00 | 0.00 | 0.00 | 0.00 | 0.00 | 0.00 | 1.726 | 0.000 | 0.00 | 7.1 |
| 2.0 | 3.02 | 3.09 | 3.02 | 0.04 | 0.00 | -0.01 | 0.00 | 0.00 | 0.00 | 0.00 | 0.00 | 0.00 | 1.744 | 0.000 | 0.00 | 7.4 |
| 2.5 | 3.11 | 3.18 | 3.11 | 0.04 | 0.00 | -0.01 | 0.00 | 0.00 | 0.00 | 0.00 | 0.00 | 0.00 | 1.770 | 0.000 | 0.00 | 7.7 |
| 2.6 | 3.13 | 3.21 | 3.13 | 0.04 | 0.00 | -0.01 | 0.00 | 0.00 | 0.00 | 0.00 | 0.00 | 0.00 | 1.776 | 0.000 | 0.00 | 7.8 |
| 2.7 | 3.16 | 3.23 | 3.15 | 0.04 | 0.00 | -0.01 | 0.00 | 0.00 | 0.00 | 0.00 | 0.00 | 0.00 | 1.783 | 0.000 | 0.00 | 7.9 |
| 2.8 | 3.18 | 3.26 | 3.18 | 0.05 | 0.00 | -0.01 | 0.00 | 0.00 | 0.00 | 0.00 | 0.00 | 0.00 | 1.791 | 0.000 | 0.00 | 8.0 |
| 2.9 | 3.21 | 3.29 | 3.21 | 0.05 | 0.00 | -0.01 | 0.00 | 0.00 | 0.00 | 0.00 | 0.00 | 0.00 | 1.799 | 0.000 | 0.00 | 8.1 |
| 3.0 | 3.24 | 3.32 | 3.24 | 0.05 | 0.00 | -0.01 | 0.00 | 0.00 | 0.00 | 0.00 | 0.00 | 0.00 | 1.808 | 0.000 | 0.00 | 8.3 |
| 3.1 | 3.27 | 3.36 | 3.27 | 0.05 | 0.00 | -0.01 | 0.00 | 0.00 | 0.00 | 0.00 | 0.00 | 0.00 | 1.817 | 0.000 | 0.00 | 8.4 |
| 3.2 | 3.31 | 3.40 | 3.31 | 0.05 | 0.00 | -0.01 | 0.00 | 0.00 | 0.00 | 0.00 | 0.00 | 0.00 | 1.828 | 0.000 | 0.00 | 8.6 |
| 3.3 | 3.35 | 3.45 | 3.35 | 0.06 | 0.00 | -0.01 | 0.00 | 0.00 | 0.00 | 0.00 | 0.00 | 0.00 | 1.840 | 0.000 | 0.00 | 8.7 |
| 3.4 | 3.40 | 3.50 | 3.40 | 0.06 | 0.00 | -0.01 | 0.00 | 0.00 | 0.00 | 0.00 | 0.00 | 0.00 | 1.854 | 0.000 | 0.00 | 8.9 |
| 3.5 | 3.47 | 3.58 | 3.46 | 0.08 | -0.01 | -0.02 | 0.04 | 0.02 | 0.00 | 0.02 | 0.00 | 0.00 | 1.872 | 0.005 | 0.19 | 9.2 |
| 3.6 | 3.50 | 3.65 | 3.52 | 0.08 | 0.00 | -0.01 | 0.00 | 0.00 | 0.00 | 0.00 | 0.00 | 0.00 | 1.886 | 0.000 | 0.00 | 9.4 |
| 3.7 | 3.53 | 3.65 | 3.60 | 0.05 | 0.00 | 0.00 | 0.14 | 0.11 | 0.01 | 0.08 | 0.01 | -0.01 | 1.895 | 0.023 | 0.85 | 9.6 |
| 3.8 | 3.66 | 3.90 | 3.71 | 0.13 | -0.01 | -0.02 | 0.00 | 0.01 | 0.00 | 0.00 | 0.00 | 0.00 | 1.938 | 0.001 | 0.04 | 10.2 |
| 3.9 | 3.69 | 3.83 | 3.88 | 0.03 | 0.01 | 0.00 | 0.01 | 0.12 | 0.03 | 0.01 | 0.00 | 0.01 | 1.950 | 0.014 | 0.53 | 10.4 |
| 4.0 | 3.79 | 3.89 | 3.86 | 0.08 | -0.03 | -0.03 | 0.09 | 0.31 | 0.29 | 0.05 | 0.02 | 0.05 | 1.963 | 0.059 | 2.41 | 10.6 |
| 4.1 | 3.95 | 4.19 | 4.00 | 0.15 | -0.04 | -0.08 | 0.11 | 0.38 | 0.33 | 0.09 | -0.04 | -0.04 | 2.013 | 0.068 | 2.84 | 11.4 |
| 4.2 | 3.98 | 3.98 | 3.99 | 0.04 | 0.04 | -0.08 | 0.15 | 0.23 | 0.34 | 0.04 | 0.02 | -0.06 | 1.997 | 0.061 | 2.60 | 11.1 |
| 4.3 | 4.14 | 4.10 | 4.08 | 0.04 | 0.00 | 0.02 | 0.23 | 0.30 | 0.42 | 0.06 | -0.04 | -0.06 | 2.028 | 0.078 | 3.41 | 11.6 |
| 4.4 | 4.22 | 4.22 | 4.25 | 0.02 | 0.00 | 0.09 | 0.37 | 0.48 | 0.73 | 0.04 | -0.02 | -0.12 | 2.061 | 0.127 | 5.68 | 12.2 |
| 4.5 | 4.27 | 4.12 | 3.98 | -0.05 | -0.03 | -0.01 | 0.41 | 0.56 | 0.81 | 0.09 | 0.03 | 0.01 | 2.036 | 0.146 | 6.66 | 11.9 |
| 4.6 | 4.50 | 4.56 | 4.01 | 0.01 | -0.09 | 0.01 | 0.66 | 0.79 | 0.86 | 0.06 | 0.00 | 0.06 | 2.095 | 0.183 | 8.55 | 12.8 |
| 4.7 | 4.66 | 4.58 | 4.01 | -0.01 | -0.08 | 0.05 | 0.92 | 0.99 | 1.04 | 0.01 | -0.15 | 0.00 | 2.114 | 0.232 | 11.06 | 13.3 |
| 4.8 | 4.41 | 4.42 | 3.96 | 0.03 | 0.13 | 0.08 | 1.14 | 1.07 | 0.89 | -0.05 | -0.19 | 0.09 | 2.080 | 0.249 | 12.10 | 12.9 |
| 4.9 | 4.55 | 4.19 | 3.96 | 0.10 | 0.28 | -0.07 | 1.30 | 1.18 | 0.94 | 0.03 | -0.03 | 0.10 | 2.076 | 0.275 | 13.64 | 12.9 |
| 5.0 | 4.20 | 4.30 | 4.11 | 0.01 | 0.15 | -0.06 | 1.51 | 1.08 | 0.93 | -0.15 | 0.05 | 0.09 | 2.069 | 0.284 | 14.37 | 12.9 |
| 5.1 | 4.23 | 4.42 | 4.18 | 0.17 | 0.11 | -0.10 | 1.42 | 1.22 | 1.16 | 0.08 | 0.05 | 0.04 | 2.090 | 0.302 | 15.63 | 13.3 |
| 5.2 | 4.21 | 4.58 | 4.59 | 0.05 | 0.03 | -0.22 | 1.82 | 1.31 | 1.23 | 0.12 | 0.17 | -0.13 | 2.139 | 0.340 | 17.94 | 14.2 |
| 5.3 | 4.23 | 4.56 | 3.99 | -0.03 | 0.08 | 0.15 | 1.78 | 1.38 | 1.41 | -0.11 | 0.22 | -0.02 | 2.096 | 0.363 | 19.53 | 13.7 |
| 5.4 | 4.22 | 4.95 | 4.18 | 0.29 | -0.17 | 0.02 | 1.94 | 1.53 | 2.24 | 0.03 | 0.54 | 0.17 | 2.155 | 0.441 | 24.13 | 15.3 |
| 5.5 | 4.24 | 5.28 | 3.96 | 0.40 | -0.04 | -0.10 | 2.27 | 2.16 | 1.63 | 0.59 | -0.05 | -0.07 | 2.171 | 0.466 | 25.95 | 15.3 |
| 5.6 | 4.25 | 5.25 | 4.21 | -0.01 | -0.21 | -0.04 | 2.29 | 3.08 | 1.93 | 0.48 | 0.29 | 0.14 | 2.208 | 0.551 | 31.27 | 16.6 |
| 5.7 | 4.57 | 5.39 | 4.65 | -0.22 | -0.14 | 0.21 | 2.25 | 3.41 | 1.83 | 0.23 | -0.07 | 0.07 | 2.274 | 0.549 | 31.72 | 17.4 |
| 5.8 | 4.40 | 3.85 | 3.95 | 0.40 | -0.20 | 0.00 | 3.60 | 2.35 | 2.26 | -0.17 | 0.21 | 0.03 | 2.118 | 0.646 | 37.97 | 16.4 |
| 5.9 | 3.21 | 4.09 | 4.29 | 0.23 | -0.35 | -0.30 | 2.96 | 3.55 | 2.48 | 0.41 | -0.08 | 0.19 | 2.092 | 0.716 | 42.83 | 17.0 |
| 6.0 | 2.69 | 2.79 | 3.00 | -0.47 | -0.09 | 0.15 | 2.70 | 2.72 | 2.70 | -0.05 | -0.17 | -0.05 | 1.836 | 0.738 | 44.86 | 14.6 |
| 6.1 | 3.05 | 3.31 | 3.26 | 0.25 | 0.21 | -0.33 | 2.40 | 3.94 | 2.01 | -0.49 | -0.06 | -0.10 | 1.930 | 0.721 | 44.55 | 15.3 |
| 6.2 | 2.93 | 3.16 | 3.94 | 0.31 | 0.05 | -0.12 | 2.83 | 3.42 | 2.67 | 0.33 | 0.05 | -0.02 | 1.978 | 0.751 | 47.21 | 16.2 |
| 6.3 | 2.49 | 2.15 | 2.89 | -0.11 | 0.08 | -0.22 | 2.39 | 3.00 | 3.07 | 0.38 | 0.10 | 0.02 | 1.773 | 0.796 | 50.83 | 14.9 |
| 6.4 | 2.63 | 2.07 | 3.11 | -0.27 | 0.07 | -0.16 | 1.84 | 2.55 | 2.31 | -0.11 | 0.07 | -0.19 | 1.737 | 0.643 | 41.71 | 12.3 |
| 6.5 | 3.08 | 2.04 | 3.35 | 0.03 | -0.20 | -0.08 | 1.86 | 2.37 | 2.47 | -0.06 | -0.11 | -0.35 | 1.793 | 0.623 | 41.05 | 12.6 |
| 6.6 | 2.84 | 2.38 | 2.93 | 0.15 | 0.37 | -0.12 | 3.55 | 2.55 | 3.67 | -0.32 | -0.53 | -0.21 | 1.865 | 0.873 | 58.38 | 16.8 |
| 6.7 | 2.08 | 2.57 | 2.56 | 0.39 | -0.36 | 0.27 | 3.42 | 2.47 | 2.84 | -0.28 | 0.37 | -0.29 | 1.757 | 0.828 | 56.23 | 15.7 |
| 6.8 | 2.17 | 2.34 | 3.11 | 0.32 | 0.37 | 0.15 | 1.87 | 2.11 | 2.28 | -0.04 | 0.25 | 0.08 | 1.707 | 0.612 | 42.19 | 11.4 |
| 6.9 | 2.40 | 2.17 | 2.10 | 0.20 | -0.42 | 0.01 | 2.07 | 2.50 | 3.20 | 0.11 | 0.22 | -0.22 | 1.678 | 0.771 | 53.93 | 13.7 |
| 7.0 | 2.76 | 2.19 | 2.34 | 0.26 | -0.02 | -0.04 | 2.27 | 2.02 | 2.70 | -0.02 | 0.00 | -0.02 | 1.702 | 0.685 | 48.59 | 12.5 |
| 7.1 | 2.29 | 2.12 | 1.68 | 0.15 | -0.03 | 0.04 | 2.17 | 2.01 | 2.26 | 0.13 | -0.16 | -0.13 | 1.579 | 0.681 | 49.00 | 11.3 |
| 7.2 | 2.38 | 2.86 | 2.18 | 0.39 | -0.03 | -0.02 | 2.15 | 2.03 | 2.11 | 0.26 | -0.03 | 0.06 | 1.690 | 0.620 | 45.21 | 11.3 |
| 7.3 | 2.39 | 2.45 | 2.31 | 0.21 | -0.10 | -0.07 | 2.17 | 2.56 | 2.46 | 0.37 | 0.06 | -0.07 | 1.698 | 0.706 | 52.24 | 12.6 |
| 7.4 | 2.40 | 2.28 | 2.22 | -0.02 | -0.19 | -0.05 | 2.55 | 2.44 | 2.43 | 0.39 | 0.03 | -0.17 | 1.684 | 0.734 | 55.05 | 13.0 |
| 7.5 | 2.36 | 2.22 | 2.21 | 0.11 | -0.06 | -0.04 | 2.12 | 2.35 | 2.17 | 0.24 | -0.05 | -0.15 | 1.647 | 0.672 | 51.08 | 11.6 |
| 7.6 | 2.20 | 1.97 | 1.99 | -0.14 | 0.09 | 0.11 | 2.37 | 2.45 | 2.10 | 0.50 | -0.12 | -0.19 | 1.603 | 0.719 | 55.41 | 12.2 |
| 7.7 | 1.98 | 1.86 | 2.16 | -0.26 | 0.03 | 0.15 | 2.47 | 2.42 | 2.10 | 0.40 | -0.02 | -0.05 | 1.593 | 0.731 | 57.08 | 12.4 |
| 7.8 | 2.05 | 1.79 | 2.04 | -0.29 | -0.04 | 0.11 | 2.14 | 1.98 | 2.16 | 0.09 | -0.01 | -0.07 | 1.554 | 0.673 | 53.24 | 11.0 |
| 7.9 | 1.95 | 2.08 | 2.34 | -0.18 | -0.16 | 0.27 | 2.02 | 2.22 | 2.21 | 0.18 | -0.05 | -0.17 | 1.604 | 0.670 | 53.62 | 11.4 |
| 8.0 | 1.98 | 2.12 | 2.09 | -0.09 | 0.02 | 0.33 | 2.25 | 2.20 | 2.41 | 0.07 | 0.00 | 0.08 | 1.604 | 0.713 | 57.79 | 12.0 |
| 8.1 | 2.11 | 2.19 | 1.94 | -0.21 | -0.15 | 0.12 | 2.20 | 2.49 | 2.33 | 0.00 | -0.04 | 0.07 | 1.615 | 0.725 | 59.50 | 12.3 |
| 8.2 | 1.94 | 1.71 | 2.03 | -0.15 | -0.04 | 0.18 | 2.39 | 2.34 | 2.29 | 0.08 | -0.19 | -0.02 | 1.566 | 0.748 | 62.14 | 12.4 |
| 8.3 | 2.06 | 1.91 | 1.84 | -0.20 | 0.13 | 0.21 | 2.16 | 2.29 | 2.31 | 0.25 | 0.06 | 0.07 | 1.566 | 0.719 | 60.52 | 11.9 |
| 8.4 | 1.95 | 1.85 | 1.81 | -0.07 | -0.14 | 0.17 | 2.19 | 2.35 | 2.05 | -0.05 | -0.04 | 0.17 | 1.541 | 0.712 | 60.59 | 11.5 |
| 8.5 | 2.01 | 1.76 | 1.74 | -0.06 | -0.03 | 0.13 | 2.46 | 2.76 | 2.63 | 0.42 | 0.23 | 0.54 | 1.586 | 0.825 | 71.04 | 13.8 |
| 8.6 | 1.74 | 1.40 | 1.63 | -0.14 | -0.04 | -0.04 | 2.51 | 2.24 | 2.13 | 0.08 | -0.10 | -0.05 | 1.480 | 0.775 | 67.58 | 12.3 |
| 8.7 | 1.49 | 1.65 | 1.45 | -0.15 | -0.26 | 0.09 | 2.50 | 2.18 | 2.50 | 0.14 | 0.05 | 0.05 | 1.479 | 0.810 | 71.42 | 13.1 |
| 8.8 | 1.15 | 1.40 | 1.44 | -0.32 | 0.07 | 0.14 | 2.15 | 2.20 | 2.02 | -0.10 | -0.09 | 0.27 | 1.385 | 0.765 | 68.26 | 11.9 |
| 8.9 | 1.45 | 1.58 | 1.59 | -0.11 | 0.02 | -0.09 | 2.06 | 2.19 | 1.94 | -0.10 | -0.17 | 0.14 | 1.435 | 0.719 | 64.90 | 11.0 |
| 9.0 | 1.37 | 1.24 | 1.38 | 0.00 | 0.06 | -0.02 | 2.01 | 2.03 | 2.21 | -0.10 | -0.22 | 0.05 | 1.379 | 0.757 | 69.02 | 11.5 |
| 9.1 | 1.45 | 1.23 | 1.14 | -0.04 | 0.11 | -0.11 | 2.22 | 2.21 | 2.15 | 0.01 | 0.01 | 0.09 | 1.380 | 0.795 | 73.36 | 12.4 |
| 9.2 | 1.30 | 1.14 | 1.20 | 0.01 | -0.08 | -0.04 | 1.87 | 1.97 | 1.67 | 0.02 | -0.17 | 0.15 | 1.307 | 0.702 | 65.46 | 10.1 |
| 9.3 | 1.26 | 1.07 | 1.26 | -0.09 | 0.07 | 0.08 | 1.85 | 1.88 | 1.65 | 0.15 | -0.05 | 0.01 | 1.295 | 0.693 | 65.31 | 9.9 |
| 9.4 | 1.12 | 1.17 | 1.38 | -0.06 | 0.12 | -0.04 | 1.82 | 1.81 | 1.58 | 0.08 | -0.16 | 0.18 | 1.293 | 0.671 | 63.90 | 9.5 |
| 9.5 | 1.09 | 1.25 | 1.48 | -0.09 | 0.13 | -0.06 | 1.73 | 1.63 | 1.78 | -0.07 | -0.19 | 0.01 | 1.305 | 0.656 | 63.19 | 9.2 |
| 9.6 | 1.19 | 1.29 | 1.46 | -0.02 | 0.09 | -0.05 | 1.34 | 1.67 | 1.64 | -0.07 | -0.06 | 0.09 | 1.293 | 0.600 | 58.34 | 8.0 |
| 9.7 | 1.46 | 1.26 | 1.12 | 0.03 | 0.20 | -0.03 | 1.61 | 1.79 | 1.77 | 0.03 | -0.18 | 0.06 | 1.308 | 0.659 | 64.80 | 9.4 |
| 9.8 | 1.27 | 1.11 | 1.27 | -0.05 | 0.23 | -0.07 | 1.51 | 1.70 | 1.70 | 0.12 | 0.04 | 0.08 | 1.276 | 0.641 | 63.68 | 8.8 |
| 9.9 | 1.27 | 1.22 | 1.22 | -0.06 | 0.07 | -0.06 | 1.41 | 1.42 | 1.45 | 0.01 | -0.04 | -0.02 | 1.250 | 0.571 | 57.30 | 7.2 |
| 10.0 | 1.37 | 1.29 | 1.32 | -0.08 | 0.06 | -0.07 | 1.46 | 1.45 | 1.67 | -0.01 | 0.11 | 0.02 | 1.294 | 0.590 | 59.77 | 7.7 |
| 10.1 | 1.37 | 1.44 | 1.15 | -0.12 | 0.04 | 0.02 | 1.48 | 1.61 | 1.45 | 0.06 | -0.06 | 0.00 | 1.290 | 0.587 | 60.05 | 7.7 |
| 10.2 | 1.37 | 1.16 | 1.28 | -0.12 | 0.20 | -0.03 | 1.33 | 1.53 | 1.38 | -0.06 | -0.06 | 0.05 | 1.259 | 0.560 | 57.90 | 7.2 |
| 10.3 | 1.21 | 1.16 | 1.26 | -0.08 | 0.08 | -0.03 | 1.43 | 1.41 | 1.32 | 0.07 | 0.04 | 0.06 | 1.235 | 0.563 | 58.77 | 7.0 |
| 10.4 | 1.33 | 1.16 | 1.19 | -0.09 | 0.13 | -0.01 | 1.38 | 1.46 | 1.30 | 0.00 | 0.05 | 0.01 | 1.240 | 0.556 | 58.62 | 7.0 |
| 10.5 | 1.35 | 1.12 | 1.36 | -0.10 | 0.13 | -0.03 | 1.20 | 1.30 | 1.19 | -0.03 | 0.09 | -0.04 | 1.235 | 0.499 | 53.07 | 5.9 |
| 10.6 | 1.42 | 1.38 | 1.29 | -0.06 | -0.02 | -0.05 | 1.21 | 1.21 | 1.22 | -0.04 | 0.05 | 0.07 | 1.262 | 0.480 | 51.61 | 5.6 |
| 10.7 | 1.42 | 1.24 | 1.44 | -0.05 | 0.11 | -0.09 | 1.26 | 1.20 | 1.13 | 0.03 | 0.04 | -0.01 | 1.261 | 0.475 | 51.47 | 5.6 |
| 10.8 | 1.33 | 1.21 | 1.52 | -0.10 | 0.04 | -0.02 | 1.18 | 1.22 | 1.17 | -0.02 | 0.05 | -0.04 | 1.256 | 0.474 | 51.89 | 5.5 |
| 10.9 | 1.46 | 1.37 | 1.50 | -0.07 | 0.10 | -0.02 | 1.07 | 1.01 | 1.22 | 0.04 | 0.05 | 0.01 | 1.275 | 0.431 | 47.60 | 4.9 |
| 11.0 | 1.48 | 1.37 | 1.43 | -0.11 | 0.02 | 0.02 | 1.07 | 1.06 | 1.08 | -0.03 | 0.07 | -0.04 | 1.267 | 0.423 | 47.13 | 4.7 |
| 11.1 | 1.55 | 1.46 | 1.59 | -0.07 | 0.02 | -0.03 | 0.97 | 1.00 | 1.06 | 0.00 | -0.01 | -0.03 | 1.299 | 0.389 | 43.77 | 4.4 |
| 11.2 | 1.66 | 1.40 | 1.56 | -0.12 | 0.02 | -0.03 | 0.99 | 1.01 | 1.06 | -0.05 | 0.02 | -0.09 | 1.302 | 0.392 | 44.47 | 4.5 |
| 11.3 | 1.63 | 1.52 | 1.60 | -0.03 | 0.09 | 0.01 | 1.00 | 0.99 | 0.96 | 0.00 | 0.00 | -0.02 | 1.313 | 0.374 | 42.83 | 4.4 |
| 11.4 | 1.63 | 1.47 | 1.64 | -0.12 | 0.05 | 0.00 | 1.05 | 0.90 | 1.01 | 0.00 | 0.11 | -0.03 | 1.313 | 0.377 | 43.51 | 4.4 |
| 11.5 | 1.75 | 1.67 | 1.74 | -0.07 | 0.02 | 0.01 | 0.93 | 0.90 | 1.01 | -0.03 | 0.00 | -0.01 | 1.358 | 0.349 | 40.70 | 4.4 |
| 11.6 | 1.76 | 1.65 | 1.75 | -0.10 | 0.02 | 0.08 | 0.95 | 0.85 | 0.94 | -0.01 | -0.02 | -0.03 | 1.353 | 0.337 | 39.58 | 4.2 |
| 11.7 | 1.76 | 1.75 | 1.96 | -0.09 | 0.06 | -0.01 | 0.89 | 0.86 | 0.91 | -0.02 | -0.03 | -0.02 | 1.387 | 0.320 | 37.92 | 4.4 |
| 11.8 | 1.98 | 1.97 | 2.02 | -0.09 | 0.11 | -0.01 | 0.86 | 0.82 | 0.98 | -0.01 | 0.04 | -0.05 | 1.444 | 0.308 | 36.80 | 4.8 |
| 11.9 | 2.09 | 2.00 | 2.08 | -0.16 | 0.09 | 0.06 | 1.01 | 1.04 | 1.09 | -0.03 | 0.10 | -0.08 | 1.477 | 0.354 | 42.71 | 5.7 |
| 12.0 | 2.10 | 2.01 | 2.09 | -0.06 | 0.03 | 0.10 | 0.94 | 0.99 | 1.04 | -0.08 | 0.08 | -0.03 | 1.476 | 0.336 | 40.87 | 5.4 |
| 12.1 | 2.33 | 2.05 | 2.14 | -0.07 | 0.02 | 0.06 | 0.99 | 0.98 | 1.18 | -0.04 | 0.13 | 0.04 | 1.515 | 0.347 | 42.58 | 6.0 |
| 12.2 | 2.36 | 2.23 | 2.24 | -0.07 | 0.04 | 0.07 | 1.13 | 0.98 | 1.07 | -0.05 | 0.09 | 0.01 | 1.547 | 0.342 | 42.31 | 6.3 |
| 12.3 | 2.32 | 2.35 | 2.40 | -0.09 | -0.01 | 0.07 | 1.20 | 1.01 | 1.25 | -0.05 | 0.03 | 0.01 | 1.578 | 0.365 | 45.55 | 6.9 |
| 12.4 | 2.47 | 2.38 | 2.41 | -0.02 | 0.07 | 0.00 | 1.23 | 1.11 | 1.31 | -0.01 | 0.04 | 0.03 | 1.601 | 0.380 | 47.71 | 7.3 |
| 12.5 | 2.51 | 2.43 | 2.42 | -0.10 | 0.08 | 0.05 | 1.37 | 1.25 | 1.40 | -0.07 | 0.09 | -0.03 | 1.619 | 0.414 | 52.41 | 7.9 |
| 12.6 | 2.59 | 2.45 | 2.39 | -0.11 | 0.00 | 0.05 | 1.38 | 1.22 | 1.51 | -0.07 | 0.14 | 0.04 | 1.629 | 0.420 | 53.69 | 8.1 |
| 12.7 | 2.71 | 2.58 | 2.48 | -0.13 | 0.09 | 0.00 | 1.50 | 1.40 | 1.59 | -0.12 | 0.13 | 0.03 | 1.670 | 0.447 | 57.56 | 8.9 |
| 12.8 | 2.72 | 2.89 | 2.56 | -0.08 | -0.03 | 0.19 | 1.69 | 1.63 | 1.71 | -0.23 | 0.09 | 0.01 | 1.721 | 0.488 | 63.26 | 9.9 |
| 12.9 | 2.82 | 2.70 | 2.58 | 0.03 | -0.04 | 0.04 | 1.93 | 1.86 | 1.90 | -0.29 | 0.07 | 0.11 | 1.732 | 0.548 | 71.68 | 10.8 |
| 13.0 | 2.81 | 2.81 | 2.63 | 0.07 | -0.14 | 0.05 | 2.21 | 1.95 | 2.08 | -0.09 | 0.14 | 0.06 | 1.760 | 0.590 | 77.71 | 11.7 |
| 13.1 | 2.80 | 2.61 | 2.37 | -0.03 | -0.03 | -0.02 | 2.38 | 2.07 | 2.32 | -0.03 | -0.05 | 0.06 | 1.737 | 0.650 | 86.27 | 12.2 |
| 13.2 | 2.40 | 2.65 | 2.31 | -0.04 | 0.05 | 0.01 | 2.53 | 2.20 | 2.30 | -0.01 | 0.05 | 0.05 | 1.709 | 0.685 | 91.69 | 12.5 |
| 13.3 | 2.28 | 2.66 | 2.36 | -0.01 | -0.05 | 0.01 | 2.35 | 2.41 | 2.21 | -0.02 | 0.02 | 0.01 | 1.703 | 0.681 | 91.85 | 12.3 |
| 13.4 | 2.24 | 2.30 | 2.12 | -0.01 | -0.02 | 0.08 | 2.64 | 2.71 | 2.59 | -0.10 | 0.17 | 0.10 | 1.685 | 0.786 | 106.70 | 13.9 |
| 13.5 | 2.21 | 2.28 | 2.25 | -0.09 | -0.02 | -0.06 | 2.73 | 2.60 | 2.52 | 0.02 | 0.14 | 0.16 | 1.688 | 0.775 | 106.07 | 13.7 |
| 14.0 | 1.63 | 1.64 | 1.55 | 0.06 | -0.15 | -0.02 | 2.95 | 2.85 | 2.79 | -0.16 | -0.10 | -0.06 | 1.564 | 0.915 | 129.88 | 15.6 |
| 14.5 | 0.86 | 1.18 | 1.07 | 0.20 | -0.13 | 0.09 | 2.89 | 3.07 | 2.73 | -0.12 | -0.06 | -0.17 | 1.434 | 1.010 | 148.50 | 17.5 |
| 15.0 | 0.54 | 0.60 | 0.55 | 0.21 | -0.02 | 0.07 | 2.77 | 2.82 | 2.47 | 0.14 | -0.11 | 0.11 | 1.287 | 1.044 | 158.76 | 18.6 |
| 15.5 | 0.16 | 0.29 | 0.56 | -0.07 | -0.07 | 0.09 | 2.39 | 2.27 | 2.23 | -0.01 | 0.02 | -0.06 | 1.153 | 0.996 | 156.54 | 18.1 |
| 16.0 | 0.19 | 0.31 | 0.34 | 0.05 | 0.07 | 0.02 | 2.22 | 2.28 | 2.06 | 0.13 | -0.06 | 0.06 | 1.115 | 0.982 | 159.20 | 18.0 |
| 16.5 | 0.24 | 0.20 | 0.17 | -0.26 | 0.06 | -0.01 | 1.95 | 2.13 | 2.07 | -0.02 | -0.10 | 0.00 | 1.065 | 0.963 | 161.07 | 18.1 |
| 17.0 | -0.01 | 0.03 | 0.25 | -0.02 | -0.01 | 0.06 | 1.96 | 1.81 | 2.04 | -0.09 | -0.03 | -0.08 | 1.007 | 0.962 | 165.76 | 18.8 |
| 17.5 | -0.08 | -0.18 | 0.12 | 0.02 | 0.07 | 0.13 | 1.75 | 1.81 | 1.79 | -0.07 | -0.01 | 0.07 | 0.932 | 0.957 | 169.74 | 19.9 |
| 18.0 | -0.23 | -0.22 | -0.25 | 0.03 | -0.02 | -0.10 | 1.59 | 1.57 | 1.79 | -0.02 | -0.04 | 0.01 | 0.847 | 0.974 | 177.71 | 22.3 |
| 18.5 | -0.33 | -0.35 | -0.35 | 0.09 | 0.01 | 0.01 | 1.29 | 1.29 | 1.50 | -0.03 | 0.00 | -0.03 | 0.727 | 0.933 | 175.04 | 24.6 |
| 19.0 | -0.39 | -0.30 | -0.38 | -0.01 | 0.01 | -0.01 | 1.12 | 1.03 | 1.11 | 0.04 | 0.06 | -0.04 | 0.628 | 0.866 | 166.68 | 26.1 |
| 19.5 | -0.32 | -0.28 | -0.30 | 0.00 | -0.02 | 0.03 | 0.89 | 0.85 | 0.89 | 0.03 | 0.02 | -0.01 | 0.559 | 0.783 | 154.73 | 26.5 |
| 20.0 | -0.21 | -0.17 | -0.20 | 0.03 | 0.03 | -0.03 | 0.74 | 0.76 | 0.78 | -0.01 | -0.02 | 0.00 | 0.544 | 0.700 | 141.81 | 24.3 |
| 20.5 | -0.13 | -0.10 | -0.16 | -0.02 | 0.00 | -0.01 | 0.66 | 0.62 | 0.67 | 0.03 | 0.00 | -0.01 | 0.515 | 0.628 | 130.48 | 23.4 |
| 21.0 | -0.11 | -0.07 | -0.09 | -0.01 | 0.02 | 0.03 | 0.48 | 0.51 | 0.52 | 0.01 | -0.03 | 0.00 | 0.459 | 0.548 | 116.72 | 24.5 |
| 21.5 | 0.01 | 0.00 | 0.01 | -0.01 | 0.02 | 0.03 | 0.49 | 0.46 | 0.45 | 0.01 | 0.04 | 0.01 | 0.487 | 0.479 | 104.33 | 20.3 |

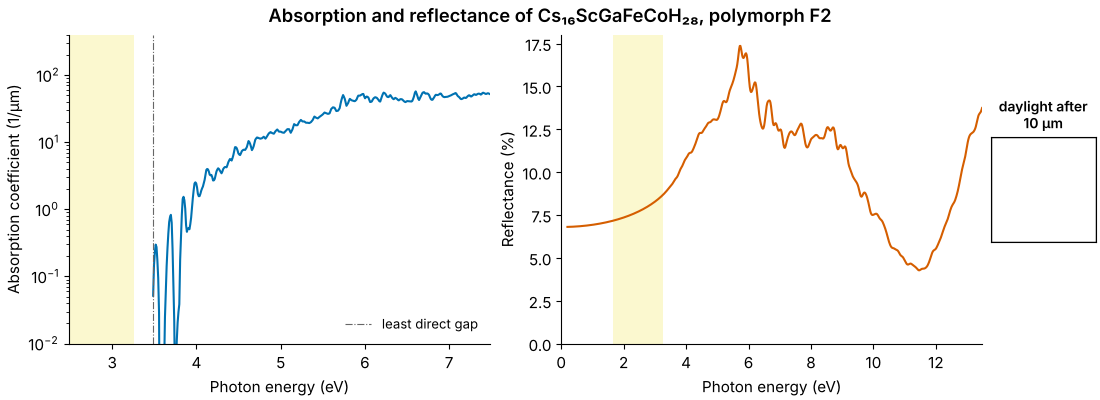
Ordering F2-1 (P1). The absorption coefficient of the mean permittivity (left), and the reflectance face on as a mean over polarisations, smoothed by 0.05 eV (middle), moved up by 1.25 eV to HSE06's gap. Yellow marks the visible range. The square is the colour of daylight after 10 µm of the crystal, with no loss to reflection.

Daylight that has passed 10 µm of the crystal has the CIELAB coordinates L* 100, a* 0, b* 0, which is colourless. With no shift it has L* 90, a* 0, b* 95, which is yellow. Daylight and the eye are the CIE's standards, D65 and the observer of 1931. Excitons, which are left out, absorb below the gap, and so could colour it.

These are the most prominent peaks of the mean ε₂ between bands below 13 eV, after smoothing by 0.1 eV. The shares are those of the transitions within 0.25 eV of each, by the shells on which they start and end.

| Energy (eV) | ε₂ | Largest shares |
| --- | --- | --- |
| 5.90 | 2.99 | H s → Cs d 18% and H s → Sc d 11% |

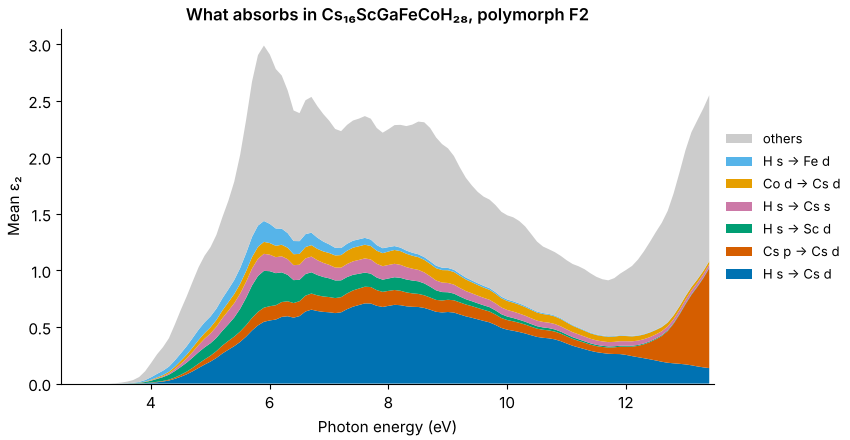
Ordering F2-1 (P1). The mean ε₂, moved up by 1.25 eV to HSE06's gap, smoothed by 0.1 eV and split by the shells on which its transitions start and end. The shares are those at the coarser mesh's points, by the states' weights in the atoms' spheres.

#### Energy loss and films

A fast electron loses energy in proportion to −Im(1/ε), which peaks at a plasmon, where ε₁ passes through zero. A peak at which ε₁ stays far from zero comes from transitions between bands, and the main plasmon can lie above the range shown. Local fields, which are left out, move such peaks, and transitions above 30 eV count here only by their static part. The curve is highest near the end of its range, and isn't reliable there, since local fields can damp such a rise strongly and the calculated bands are running out.

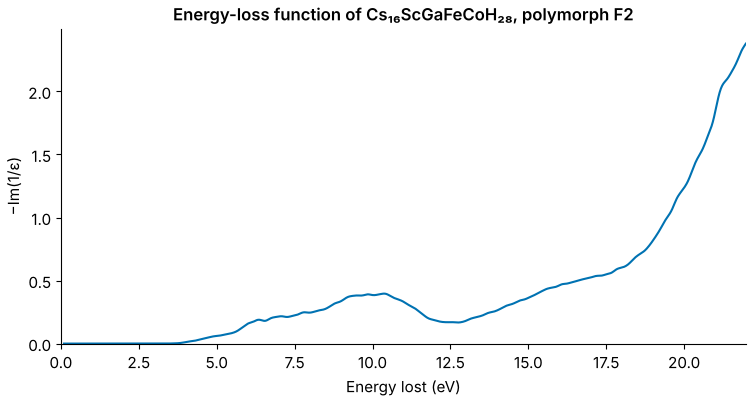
Ordering F2-1 (P1). The loss function of the mean permittivity, as fast electrons would see it at small angles, moved up by 1.25 eV to HSE06's gap, smoothed by 0.1 eV.

A free-standing film of thickness d passes the share |(1 − r²) e^(iδ) / (1 − r² e^(2iδ))|² of the light, with r = (√ε − 1)/(√ε + 1) and δ = 2π √ε d/λ. The table gives it in %, for the mean permittivity.

| Wavelength (nm) | 50 nm | 200 nm | 1000 nm |
| --- | --- | --- | --- |
| 193 | 10.0 | 0.0 | 0.0 |
| 248 | 41.5 | 4.3 | 0.0 |
| 355 | 69.0 | 92.7 | 62.9 |
| 405 | 72.1 | 87.1 | 99.2 |
| 486 | 76.7 | 73.6 | 81.0 |
| 589 | 81.7 | 90.3 | 98.7 |
| 656 | 84.3 | 98.8 | 81.6 |
| 1064 | 92.9 | 79.4 | 87.7 |
| 1550 | 96.5 | 76.5 | 89.5 |
| 2500 | 98.6 | 84.7 | 79.2 |

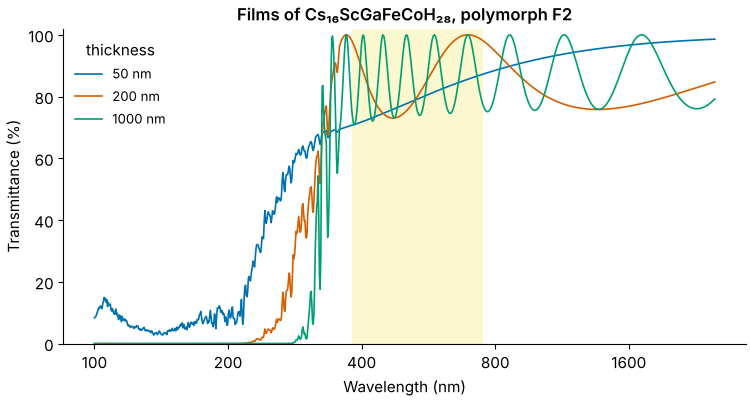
Ordering F2-1 (P1). The transmittance of free-standing films of fine grains, with their interference fringes, moved up by 1.25 eV to HSE06's gap. Yellow marks the visible range.

#### Refractive index

Under the gap the principal indices are the roots of the tensor's eigenvalues, and the birefringence is the greatest less the least. The lattice's part, which lowers the index in the infrared, is left out.

| Wavelength (nm) | Least | Middle | Greatest | Mean | Birefringence |
| --- | --- | --- | --- | --- | --- |
| 405 | 1.799 | 1.805 | 1.836 | 1.813 | 0.037 |
| 486 | 1.761 | 1.765 | 1.793 | 1.773 | 0.032 |
| 589 | 1.738 | 1.741 | 1.767 | 1.749 | 0.029 |
| 656 | 1.729 | 1.732 | 1.757 | 1.739 | 0.028 |
| 1064 | 1.708 | 1.711 | 1.734 | 1.718 | 0.026 |
| 1550 | 1.702 | 1.704 | 1.727 | 1.711 | 0.025 |
| 2500 | 1.698 | 1.701 | 1.724 | 1.708 | 0.025 |
| 5000 | 1.697 | 1.699 | 1.722 | 1.706 | 0.025 |

The Abbe number is (n₅₈₉ − 1)/(n₄₈₆ − n₆₅₆) = 0.7486/0.03355 = 22. Infrared phonons and excitons, which are missing, would both lower it.

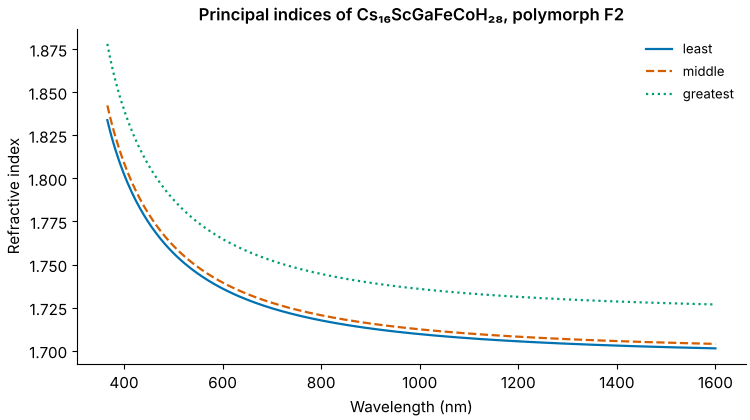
Ordering F2-1 (P1). The three principal refractive indices where the crystal doesn't absorb by direct transitions, moved up by 1.25 eV to HSE06's gap. The lattice's part is left out.

Up to 2.61 eV the mean permittivity fits Sellmeier's form n² = 1.8622 + 1.0464 λ²/(λ² − 0.04328), with λ in µm, and misses by 8.0e-05 as a root mean square. From it come the group index, n − λ dn/dλ, and the dispersion of the group velocity, λ³/(2πc²) d²n/dλ². The lattice's part, which turns the dispersion negative in the infrared, is left out.

| Wavelength (nm) | Index | Group index | Dispersion (fs²/mm) |
| --- | --- | --- | --- |
| 486 | 1.773 | 1.935 | 531 |
| 589 | 1.749 | 1.846 | 357 |
| 656 | 1.739 | 1.814 | 296 |
| 1064 | 1.718 | 1.743 | 149 |
| 1550 | 1.711 | 1.723 | 96 |
| 2500 | 1.708 | 1.712 | 58 |

#### As a solar absorber

A film of thickness d with a mirror behind it absorbs the share 1 − exp(−2αd) of each energy in the standard spectrum AM1.5G (ASTM G173, 1000 W/m²), which gives its short-circuit current J. Its dark current is taken as the emission of a perfect absorber with its gap of 3.4854 eV, without spin–orbit coupling, at 300 K: J₀ = 2πq (kT)³ (x² + 2x + 2) exp(−x)/(h³c²) = 1.42e-52 mA/cm², with q the electron's charge and x the gap over kT. So a weak edge lowers the current, and isn't allowed to raise the open-circuit voltage, V = kT ln(J/J₀ + 1)/q. The efficiency is the greatest power on the diode's curve, J × V × the fill factor, over the sunlight's. All the sunlight above the gap would give 0.5 mA/cm² and 1.3%, which is Shockley and Queisser's limit. Defects, reflection and transport are left out.

| Thickness (nm) | J (mA/cm²) | Share of the light above the gap (%) | V (V) | Fill factor | Efficiency (%) |
| --- | --- | --- | --- | --- | --- |
| 50 | 0.01 | 3 | 2.976 | 0.950 | 0.0 |
| 100 | 0.03 | 6 | 2.992 | 0.951 | 0.1 |
| 200 | 0.05 | 10 | 3.008 | 0.951 | 0.1 |
| 500 | 0.10 | 21 | 3.026 | 0.951 | 0.3 |
| 1000 | 0.15 | 32 | 3.037 | 0.951 | 0.4 |
| 2000 | 0.20 | 44 | 3.045 | 0.951 | 0.6 |
| 5000 | 0.27 | 58 | 3.053 | 0.951 | 0.8 |

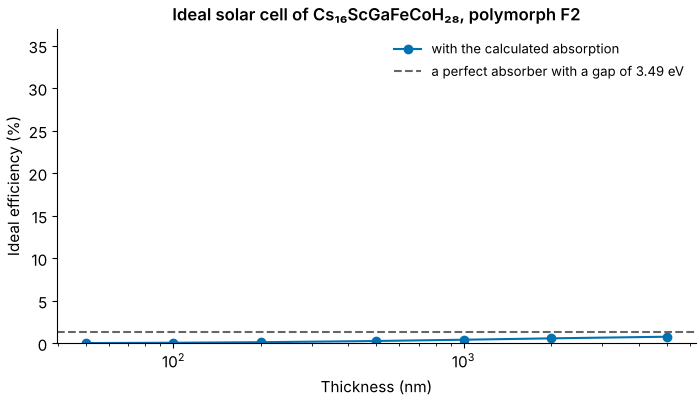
Ordering F2-1 (P1). An ideal solar cell's efficiency against the film's thickness, with two passes of the light and a perfect absorber's dark current.

#### Error bars

Each value was found again from the coarser mesh's spectrum, and with the gap raised by its own error bar. Its error bar is the root of the sum of the two changes' squares. That covers the sampling of the Brillouin zone alone, and not along a₃, where both meshes have the same count. The last column has each value with r²SCAN+rVV10+U's own gap, and so shows how much it hangs on the functional. Neither covers excitons, local fields or the lattice's motion.

|  | Finer mesh | Coarser mesh | Gap raised by its error bar | ± | Shifted by 0.79 eV | With no shift |
| --- | --- | --- | --- | --- | --- | --- |
| Mean electronic permittivity after the shift | 2.909 | 2.904 | 2.908 | 0.004 | 3.017 | 3.241 |
| Least principal permittivity | 2.877 | 2.873 | 2.877 | 0.004 | 2.983 | 3.199 |
| Greatest principal permittivity | 2.963 | 2.958 | 2.962 | 0.005 | 3.076 | 3.311 |
| Mean index at 589 nm | 1.7486 | 1.7473 | 1.7483 | 0.0013 | 1.7917 | 1.8937 |
| Birefringence at 589 nm without local fields | 0.0290 | 0.0289 | 0.0289 | 0.0001 | 0.0325 | 0.0451 |
| Abbe number | 22.3 | 22.3 | 22.3 | 0.0 | 17.6 | – |
| Energy at which absorption first reaches 1 per µm (eV) | 3.829 | 3.827 | 3.699 | 0.130 | 3.368 | 2.578 |
| Absorption 0.5 eV above the least direct gap (1/µm) | 2.54 | 2.97 | 2.58 | 0.44 | 2.28 | 1.77 |
| Absorption 1 eV above the least direct gap (1/µm) | 7.71 | 7.79 | 7.69 | 0.08 | 6.83 | 5.42 |
| Ideal solar efficiency of a 500 nm film (%) | 0.28 | 0.28 | 0.27 | 0.01 | 1.64 | 8.07 |
| Ideal solar efficiency of a 2 µm film (%) | 0.59 | 0.59 | 0.57 | 0.02 | 2.55 | 11.34 |
| Solar limit of a perfect absorber with the same gap (%) | 1.35 | 1.35 | 1.33 | 0.02 | 4.36 | 17.94 |
| Reflectance at 589 nm (%) | 7.42 | 7.40 | 7.41 | 0.02 | 8.04 | 9.54 |

The error bar of HSE06's gaps is the 0.0033 eV between its two meshes, and covers the mesh alone.

### Ordering F2-2 (P1)

#### Set-up

The cell has 48 atoms, and these vectors in Å, which fix the axes x, y and z and all fractional coordinates: a₁ = (9.8713, 0.0082, 0.0044); a₂ = (3.7839, 10.8593, -0.0010); a₃ = (2.5056, 4.9635, 10.4569). The ground state is that of r²SCAN+rVV10 in VASP, at 600 eV on a 2×2×2 mesh, with 229 valence electrons. A Hubbard U − J of 1.5 eV on the d shell of Fe is added, as calculated in VASP for this composition, chosen within the range tried to match HSE06's moment, and the structure is kept as it was relaxed, without a U and with the relaxation's own spins. The spins are parallel, as in the relaxation, which need not be the lowest order.

```
       N       E                     dE             d eps       ncg     rms          rms(c)
DAV:   1     0.264198981578E+04    0.26420E+04   -0.92129E+04  6690   0.151E+03
DAV:   2    -0.139256605500E+03   -0.27812E+04   -0.26209E+04  9375   0.616E+02
DAV:   3    -0.635284457692E+03   -0.49603E+03   -0.49066E+03 10500   0.252E+02
DAV:   4    -0.665785183916E+03   -0.30501E+02   -0.30346E+02  8745   0.615E+01
DAV:   5    -0.667742040403E+03   -0.19569E+01   -0.19497E+01  9795   0.225E+01
DAV:   6    -0.667861907442E+03   -0.11987E+00   -0.11914E+00  7365   0.375E+00    0.457E+01
DAV:   7    -0.595607681182E+03    0.72254E+02   -0.11108E+02  9315   0.108E+02    0.298E+01
DAV:   8    -0.589610708388E+03    0.59970E+01   -0.24045E+01  9960   0.661E+01    0.246E+01
DAV:   9    -0.582654832806E+03    0.69559E+01   -0.17099E+01  9105   0.287E+01    0.165E+01
DAV:  10    -0.581344933197E+03    0.13099E+01   -0.12964E+01  9045   0.171E+01    0.108E+01
DAV:  11    -0.581445592429E+03   -0.10066E+00   -0.12471E+00  9630   0.656E+00    0.867E+00
DAV:  12    -0.581520430030E+03   -0.74838E-01   -0.85773E-01  9045   0.764E+00    0.297E+00
DAV:  13    -0.581504120713E+03    0.16309E-01   -0.25785E-01  9060   0.370E+00    0.160E+00
DAV:  14    -0.581494315530E+03    0.98052E-02   -0.78192E-02  9075   0.179E+00    0.833E-01
DAV:  15    -0.581495155243E+03   -0.83971E-03   -0.20381E-02  8850   0.867E-01    0.682E-01
DAV:  16    -0.581495312510E+03   -0.15727E-03   -0.69449E-03  8550   0.548E-01    0.517E-01
DAV:  17    -0.581494947214E+03    0.36530E-03   -0.34241E-03  9375   0.314E-01    0.142E-01
DAV:  18    -0.581495019383E+03   -0.72169E-04   -0.10547E-03  8880   0.179E-01    0.117E-01
DAV:  19    -0.581495104450E+03   -0.85067E-04   -0.62959E-04  9000   0.162E-01    0.908E-02
DAV:  20    -0.581495219242E+03   -0.11479E-03   -0.13131E-03  8880   0.174E-01    0.588E-02
DAV:  21    -0.581495271491E+03   -0.52250E-04   -0.18758E-04  8220   0.806E-02    0.426E-02
DAV:  22    -0.581495350315E+03   -0.78824E-04   -0.31009E-04  6420   0.849E-02    0.382E-02
DAV:  23    -0.581495450934E+03   -0.10062E-03   -0.53139E-04  7125   0.103E-01    0.359E-02
DAV:  24    -0.581495607452E+03   -0.15652E-03   -0.18635E-03  7125   0.172E-01    0.342E-02
DAV:  25    -0.581495684066E+03   -0.76614E-04   -0.42536E-04  7170   0.923E-02    0.319E-02
DAV:  26    -0.581495772130E+03   -0.88064E-04   -0.78001E-04  6975   0.116E-01    0.296E-02
DAV:  27    -0.581495932274E+03   -0.16014E-03   -0.90267E-03  8295   0.367E-01    0.294E-02
DAV:  28    -0.581496052492E+03   -0.12022E-03   -0.14910E-03  7275   0.150E-01    0.233E-02
DAV:  29    -0.581496103326E+03   -0.50833E-04   -0.79936E-04  7170   0.113E-01    0.185E-02
DAV:  30    -0.581496119828E+03   -0.16503E-04   -0.43520E-03  7335   0.251E-01    0.173E-02
DAV:  31    -0.581496169039E+03   -0.49211E-04   -0.12632E-04  7050   0.529E-02    0.100E-02
DAV:  32    -0.581496176495E+03   -0.74555E-05   -0.30053E-04  5970   0.786E-02    0.789E-03
DAV:  33    -0.581496183431E+03   -0.69362E-05   -0.21594E-05  5100   0.345E-02
   1 F= -.58149618E+03 E0= -.58149618E+03  d E =-.938173E-27  mag=     1.0000
```

Its density was then held while many empty bands were found on other meshes. ε₂ is the sum of the squared dipoles of all the vertical transitions at each energy, integrated by tetrahedra, and ε₁ follows from it by the Kramers–Kronig relation. This treats electrons and holes as independent, so it has no excitons, no local fields and no transitions that need a phonon. These are the optical run's main settings.

```
ENCUT = 600
NBANDS = 426
ISMEAR = -5
SIGMA = 0.03
ISPIN = 2
LDAU = True
LDAUL = -1 -1 2 -1 -1 -1
LDAUU = 0.0 0.0 1.5 0.0 0.0 0.0
METAGGA = R2SCAN
LUSE_VDW = True
BPARAM = 11.95
CPARAM = 0.0093
ICHARG = 11
LOPTICS = True
OMEGAMAX = 120
NEDOS = 12001
CSHIFT = 1e-06
```

#### Convergence

On the 2×2×2 mesh VASP's real part begins with the static tensor:

```
  frequency dependent      REAL DIELECTRIC FUNCTION (independent particle, no local field effects) density-density
     E(ev)        X           Y           Z          XY          YZ          ZX
    0.000000    3.219470    3.294885    3.216363    0.043233   -0.008019    0.000775
```

On the 3×3×2 mesh VASP's real part begins with the static tensor:

```
  frequency dependent      REAL DIELECTRIC FUNCTION (independent particle, no local field effects) density-density
     E(ev)        X           Y           Z          XY          YZ          ZX
    0.000000    3.229140    3.306050    3.224417    0.042515   -0.007565    0.001260
```

| Mesh | Distinct points | Bands | Complete to (eV) | Least direct gap (eV) | ε₁(0) along x | Along y | Along z | Mean |
| --- | --- | --- | --- | --- | --- | --- | --- | --- |
| 2×2×2 | 8 | 480 | 20.91 | 2.333 | 3.220 | 3.295 | 3.216 | 3.244 |
| 3×3×2 | 10 | 480 | 20.88 | 2.334 | 3.229 | 3.306 | 3.224 | 3.253 |

A run is complete up to its top band's lowest level, measured from the valence top. VASP rounds the number of bands up to suit its processors, so two meshes can have unlike numbers. The finer mesh is the one used from here on. As a check, the static limit was also summed directly from the dipoles at the mesh's points, as ε = 1 + (8π e²/V) Σ w r²/ΔE, where r² is the squared dipole as a mean over x, y and z, with e² = 14.400 eV Å, V = 1120.62 Å³ and w each point's weight with its spins. That gives 3.243, against 3.253 from VASP. Up to 18 eV, where both runs are complete, this sum is 3.139 on the coarser mesh and 3.138 on the finer. The table shows how this sum and the oscillator strengths build up with the transitions' energy.

| Up to (eV) | ε₁(0) so far | Electrons' worth of strength |
| --- | --- | --- |
| 3 | 1.020 | 0.13 |
| 4 | 1.189 | 1.90 |
| 5 | 1.534 | 7.70 |
| 6 | 1.811 | 14.46 |
| 7 | 2.037 | 22.23 |
| 8 | 2.224 | 30.71 |
| 9 | 2.347 | 37.88 |
| 10 | 2.426 | 43.66 |
| 12 | 2.581 | 59.30 |
| 14 | 2.850 | 96.18 |
| 16 | 3.027 | 128.37 |
| 18 | 3.138 | 154.00 |
| 20 | 3.185 | 167.74 |
| 22 | 3.210 | 176.35 |
| 24 | 3.223 | 181.89 |
| 26 | 3.230 | 185.48 |
| 28 | 3.234 | 188.25 |
| 30 | 3.237 | 190.07 |
| all | 3.243 | 197.22 |

A complete set of bands would give about the cell's 229 electrons, so 32 are missing, all in transitions above 20.88 eV. One electron's strength at the energy ΔE adds (4π e² ħ²/mV)/ΔE² = 1.23 eV²/ΔE² to the static permittivity. So the permittivity here is too low, by at most 32 × 1.23/20.88² = 0.09, and by less as far as those transitions lie higher.

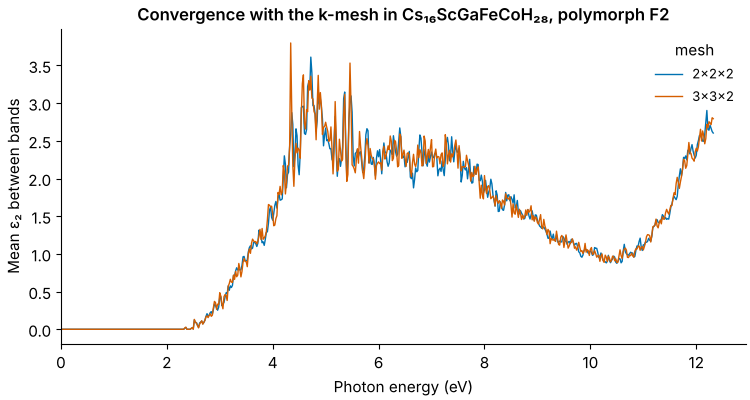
Ordering F2-2 (P1). The mean ε₂ of transitions between bands on each k-mesh, as calculated, with no shift and no further smoothing.

#### The gap

The band edges were sought on the finer mesh and in a further run at the held density, at Γ and at the points where the band edges lay without a U. These are VASP's levels in eV round the gap, where the edges and the least direct gap lie.

```
 spin component 2
 k-point     3 :       0.0000    0.0000    0.0000
  band No.  band energies     occupation
    113       1.1414      1.00000
    114       1.2692      1.00000
    115       3.6368      0.00000
    116       3.8306      0.00000
 spin component 2
 k-point     2 :       0.3333    0.0000    0.3333
  band No.  band energies     occupation
    113       1.1451      1.00000
    114       1.2690      1.00000
    115       3.6017      0.00000
    116       3.7834      0.00000
```

So r²SCAN+rVV10+U has the valence top at Γ, spin 2 and the conduction bottom at (0.333, 0, 0.333), spin 2, and its gap is 3.6017 − 1.2692 = 2.333 eV. The least direct gap is 2.333 eV, at (0.333, 0, 0.333), spin 2.

A semilocal functional tends to make gaps too narrow, so the levels were calculated again in the hybrid HSE06, with no U. A gap needs fewer k-points than a spectrum does. It was run at 500 eV on a 2×2×2 mesh, with the points where the band edges lay without a U added at no weight where the mesh lacks them. r²SCAN+U was run first with the same settings and no rVV10, to give the starting orbitals and a gap to compare with.

```
 spin component 1
 k-point     1 :       0.0000    0.0000    0.0000
  band No.  band energies     occupation
    114       1.0942      1.00000
    115       1.1311      1.00000
    116       3.7839      0.00000
    117       3.8084      0.00000
 k-point     2 :       0.5000    0.0000    0.0000
  band No.  band energies     occupation
    114       1.0895      1.00000
    115       1.1284      1.00000
    116       3.7622      0.00000
    117       3.8520      0.00000
 k-point     3 :       0.0000    0.5000    0.0000
  band No.  band energies     occupation
    114       1.0892      1.00000
    115       1.1246      1.00000
    116       3.7761      0.00000
    117       3.9538      0.00000
 k-point     4 :       0.5000    0.5000    0.0000
  band No.  band energies     occupation
    114       1.0855      1.00000
    115       1.1223      1.00000
    116       3.7856      0.00000
    117       3.9508      0.00000
 k-point     5 :       0.0000    0.0000    0.5000
  band No.  band energies     occupation
    114       1.0972      1.00000
    115       1.1258      1.00000
    116       3.7407      0.00000
    117       3.8100      0.00000
 k-point     6 :       0.5000    0.0000    0.5000
  band No.  band energies     occupation
    114       1.0905      1.00000
    115       1.1200      1.00000
    116       3.7489      0.00000
    117       3.8441      0.00000
 k-point     7 :       0.0000    0.5000    0.5000
  band No.  band energies     occupation
    114       1.0929      1.00000
    115       1.1271      1.00000
    116       3.7845      0.00000
    117       3.9251      0.00000
 k-point     8 :       0.5000    0.5000    0.5000
  band No.  band energies     occupation
    114       1.0876      1.00000
    115       1.1263      1.00000
    116       3.7679      0.00000
    117       3.9417      0.00000
 k-point     9 :       0.3333    0.0000    0.3333
  band No.  band energies     occupation
    114       1.0916      1.00000
    115       1.1229      1.00000
    116       3.7480      0.00000
    117       3.8304      0.00000
 spin component 2
 k-point     1 :       0.0000    0.0000    0.0000
  band No.  band energies     occupation
    113       1.1589      1.00000
    114       1.2932      1.00000
    115       3.6851      0.00000
    116       3.8672      0.00000
 k-point     2 :       0.5000    0.0000    0.0000
  band No.  band energies     occupation
    113       1.1647      1.00000
    114       1.2920      1.00000
    115       3.6646      0.00000
    116       3.8400      0.00000
 k-point     3 :       0.0000    0.5000    0.0000
  band No.  band energies     occupation
    113       1.1573      1.00000
    114       1.2817      1.00000
    115       3.6740      0.00000
    116       3.8606      0.00000
 k-point     4 :       0.5000    0.5000    0.0000
  band No.  band energies     occupation
    113       1.1603      1.00000
    114       1.2811      1.00000
    115       3.6669      0.00000
    116       3.8435      0.00000
 k-point     5 :       0.0000    0.0000    0.5000
  band No.  band energies     occupation
    113       1.1606      1.00000
    114       1.2923      1.00000
    115       3.6653      0.00000
    116       3.8575      0.00000
 k-point     6 :       0.5000    0.0000    0.5000
  band No.  band energies     occupation
    113       1.1626      1.00000
    114       1.2923      1.00000
    115       3.6521      0.00000
    116       3.8157      0.00000
 k-point     7 :       0.0000    0.5000    0.5000
  band No.  band energies     occupation
    113       1.1571      1.00000
    114       1.2835      1.00000
    115       3.6746      0.00000
    116       3.8586      0.00000
 k-point     8 :       0.5000    0.5000    0.5000
  band No.  band energies     occupation
    113       1.1596      1.00000
    114       1.2843      1.00000
    115       3.6501      0.00000
    116       3.8178      0.00000
 k-point     9 :       0.3333    0.0000    0.3333
  band No.  band energies     occupation
    113       1.1616      1.00000
    114       1.2921      1.00000
    115       3.6530      0.00000
    116       3.8305      0.00000
```

Its gap is 3.6501 − 1.2932 = 2.357 eV, and its least direct gap among these few points 2.360 eV. The hybrid then took these settings and cycles.

```
ENCUT = 500
NBANDS = 150
ISPIN = 2
GGA = PE
LHFCALC = True
HFSCREEN = 0.20787
PRECFOCK = Fast
```

```
       N       E                     dE             d eps       ncg     rms          rms(c)
DAV:   1    -0.195817924774E+03   -0.19582E+03   -0.57689E+00  9110   0.150E+01    0.342E+01
DAV:   2    -0.195882926415E+03   -0.65002E-01   -0.48105E-01 10380   0.647E+00    0.412E+01
DAV:   3    -0.195882106107E+03    0.82031E-03   -0.48824E-02  9430   0.141E+00    0.321E+01
DAV:   4    -0.195879354085E+03    0.27520E-02   -0.17445E-02  8970   0.124E+00    0.257E+01
DAV:   5    -0.195879345331E+03    0.87549E-05   -0.56776E-03  6490   0.488E-01    0.195E+01
DAV:   6    -0.195879438062E+03   -0.92731E-04   -0.27589E-03  6220   0.576E-01    0.147E+01
DAV:   7    -0.195879607409E+03   -0.16935E-03   -0.10339E-03  5100   0.379E-01
   1 F= -.19587961E+03 E0= -.19587961E+03  d E =-.185363E-80  mag=     1.0000
```

These are its levels at every point that was run.

```
 spin component 1
 k-point     1 :       0.0000    0.0000    0.0000
  band No.  band energies     occupation
    114       0.5026      1.00000
    115       0.5434      1.00000
    116       4.1429      0.00000
    117       4.1670      0.00000
 k-point     2 :       0.5000    0.0000    0.0000
  band No.  band energies     occupation
    114       0.4830      1.00000
    115       0.5606      1.00000
    116       4.1147      0.00000
    117       4.2129      0.00000
 k-point     3 :       0.0000    0.5000    0.0000
  band No.  band energies     occupation
    114       0.3473      1.00000
    115       0.4465      1.00000
    116       4.1207      0.00000
    117       4.3355      0.00000
 k-point     4 :       0.5000    0.5000    0.0000
  band No.  band energies     occupation
    114       0.3320      1.00000
    115       0.4327      1.00000
    116       4.1410      0.00000
    117       4.3234      0.00000
 k-point     5 :       0.0000    0.0000    0.5000
  band No.  band energies     occupation
    114       0.4952      1.00000
    115       0.6178      1.00000
    116       4.0729      0.00000
    117       4.1656      0.00000
 k-point     6 :       0.5000    0.0000    0.5000
  band No.  band energies     occupation
    114       0.5286      1.00000
    115       0.6003      1.00000
    116       4.0944      0.00000
    117       4.1973      0.00000
 k-point     7 :       0.0000    0.5000    0.5000
  band No.  band energies     occupation
    114       0.3396      1.00000
    115       0.4497      1.00000
    116       4.1425      0.00000
    117       4.2906      0.00000
 k-point     8 :       0.5000    0.5000    0.5000
  band No.  band energies     occupation
    114       0.3159      1.00000
    115       0.4347      1.00000
    116       4.1294      0.00000
    117       4.3169      0.00000
 k-point     9 :       0.3333    0.0000    0.3333
  band No.  band energies     occupation
    114       0.5071      1.00000
    115       0.5941      1.00000
    116       4.0924      0.00000
    117       4.1804      0.00000
 spin component 2
 k-point     1 :       0.0000    0.0000    0.0000
  band No.  band energies     occupation
    113       0.5023      1.00000
    114       0.5433      1.00000
    115       4.1716      0.00000
    116       4.3143      0.00000
 k-point     2 :       0.5000    0.0000    0.0000
  band No.  band energies     occupation
    113       0.4853      1.00000
    114       0.5617      1.00000
    115       4.1572      0.00000
    116       4.2419      0.00000
 k-point     3 :       0.0000    0.5000    0.0000
  band No.  band energies     occupation
    113       0.3503      1.00000
    114       0.4472      1.00000
    115       4.1568      0.00000
    116       4.2844      0.00000
 k-point     4 :       0.5000    0.5000    0.0000
  band No.  band energies     occupation
    113       0.3334      1.00000
    114       0.4363      1.00000
    115       4.1745      0.00000
    116       4.2518      0.00000
 k-point     5 :       0.0000    0.0000    0.5000
  band No.  band energies     occupation
    113       0.4949      1.00000
    114       0.6189      1.00000
    115       4.1216      0.00000
    116       4.3050      0.00000
 k-point     6 :       0.5000    0.0000    0.5000
  band No.  band energies     occupation
    113       0.5290      1.00000
    114       0.6021      1.00000
    115       4.1216      0.00000
    116       4.2094      0.00000
 k-point     7 :       0.0000    0.5000    0.5000
  band No.  band energies     occupation
    113       0.3423      1.00000
    114       0.4501      1.00000
    115       4.1544      0.00000
    116       4.3107      0.00000
 k-point     8 :       0.5000    0.5000    0.5000
  band No.  band energies     occupation
    113       0.3202      1.00000
    114       0.4368      1.00000
    115       4.1218      0.00000
    116       4.2379      0.00000
 k-point     9 :       0.3333    0.0000    0.3333
  band No.  band energies     occupation
    113       0.5072      1.00000
    114       0.5953      1.00000
    115       4.1023      0.00000
    116       4.2535      0.00000
```

The valence top lies at (0, 0, 0.5) in spin 2 and the conduction bottom at (0, 0, 0.5) in spin 1, so the gap is 4.0729 − 0.6189 = 3.454 eV. Among these points the least direct gap is 3.455 eV, at (0, 0, 0.5). At the same settings the hybrid thus changes the gap by +1.097 eV. Those settings, with no rVV10, a lower cutoff and fewer points, take the gap from r²SCAN+rVV10+U's 2.333 to 2.357 eV, which no error bar here covers. Against the gap of the spectrum's own bands, HSE06's lies 3.4540 − 2.3325 = 1.1215 eV higher. Moving all their empty levels up by that puts their least direct gap at 2.333 + 1.122 = 3.45 eV.

These are the gaps within each spin, from the levels of those two runs.

| Spin | r²SCAN+U (eV) | HSE06 (eV) | Change |
| --- | --- | --- | --- |
| 1 | 2.610 | 3.455 | +0.845 |
| 2 | 2.357 | 3.483 | +1.126 |

So one shift doesn't suit every transition. The table of error bars also has the values with all of them moved by 0.845 eV, which shows what that could do to the permittivity and index, and doesn't apply to the edge.

For an error bar both were run again on a 1×1×1 mesh. First r²SCAN+U, then HSE06:

```
 spin component 2
 k-point     1 :       0.0000    0.0000    0.0000
  band No.  band energies     occupation
    113       1.1586      1.00000
    114       1.2827      1.00000
    115       3.6728      0.00000
    116       3.8768      0.00000
 spin component 2
 k-point     2 :       0.3333    0.0000    0.3333
  band No.  band energies     occupation
    113       1.1619      1.00000
    114       1.2824      1.00000
    115       3.6407      0.00000
    116       3.8347      0.00000
```

```
 spin component 2
 k-point     2 :       0.3333    0.0000    0.3333
  band No.  band energies     occupation
    113       0.5172      1.00000
    114       0.6034      1.00000
    115       4.0901      0.00000
    116       4.2516      0.00000
 spin component 1
 k-point     2 :       0.3333    0.0000    0.3333
  band No.  band energies     occupation
    114       0.5171      1.00000
    115       0.6024      1.00000
    116       4.0856      0.00000
    117       4.1770      0.00000
```

Here the gaps are 3.6407 − 1.2827 = 2.358 eV and 4.0856 − 0.6034 = 3.482 eV, so the hybrid's change is +1.124 eV. HSE06's gaps on the two meshes differ by |3.4540 − 3.4822| = 0.0282 eV.

Spin–orbit coupling was left out, since without a U no p, d or f shell of arsenic or a heavier element makes up 5% of either band edge.

#### Which transitions are allowed

A transition's oscillator strength along an axis is f = ΔE |r|² / (ħ²/2m), with r the dipole between its two states, read from VASP's file WAVEDER. It is added up over degenerate levels, for one spin. ħ²/2m is 3.810 eV Å². Here and below, physical constants are CODATA's. V1 is the highest filled band and C1 the lowest empty one. Here a transition counts as allowed if f reaches 0.05 along some axis, as forbidden if it stays under 0.001, and as weak in between. These are the lowest at the points of the further run, among those from at most the 11 highest filled bands to at most the 7 lowest empty ones, with r²SCAN+rVV10+U's own energies.

At (0.333, 0, 0.5):

| ΔE (eV) | Spin | From | To | r² along x, y, z (Å²) | f along x | f along y | f along z | Kind |
| --- | --- | --- | --- | --- | --- | --- | --- | --- |
| 2.334 | 2 | V1 (Fe d 90%) | C1 (Fe d 71% and Sc d 14%) | 0.0024, 0.0034, 0.0020 | 0.0014 | 0.0021 | 0.0012 | weak |
| 2.458 | 2 | V2 (Fe d 85%) | C1 (Fe d 71% and Sc d 14%) | 0.0002, 0.0012, 0.0005 | 0.0001 | 0.0008 | 0.0003 | forbidden |
| 2.513 | 2 | V1 (Fe d 90%) | C2 (Sc d 30%, Fe d 25% and Co d 21%) | 0.0014, 0.0094, 0.0026 | 0.0009 | 0.0062 | 0.0017 | weak |
| 2.515 | 2 | V3 (Co d 95%) | C1 (Fe d 71% and Sc d 14%) | 0.0031, 0.0099, 0.0003 | 0.0020 | 0.0065 | 0.0002 | weak |
| 2.553 | 2 | V4 (Co d 65% and H s 16%) | C1 (Fe d 71% and Sc d 14%) | 0.0027, 0.0190, 0.0015 | 0.0018 | 0.0127 | 0.0010 | weak |
| 2.575 | 2 | V5 (Co d 55% and H s 26%) | C1 (Fe d 71% and Sc d 14%) | 0.0063, 0.0018, 0.0040 | 0.0042 | 0.0012 | 0.0027 | weak |
| 2.603 | 1 | V1 (Co d 95%) | C1 (Fe d 28%, Sc d 25% and Co d 18%) | 0.0050, 0.0034, 0.0000 | 0.0034 | 0.0023 | 0.0000 | weak |
| 2.631 | 1 | V2 (Co d 87%) | C1 (Fe d 28%, Sc d 25% and Co d 18%) | 0.0035, 0.0161, 0.0059 | 0.0024 | 0.0111 | 0.0041 | weak |
| 2.637 | 2 | V2 (Fe d 85%) | C2 (Sc d 30%, Fe d 25% and Co d 21%) | 0.0002, 0.0087, 0.0001 | 0.0001 | 0.0060 | 0.0001 | weak |
| 2.661 | 1 | V3 (H s 42%, Co d 37% and Cs p 15%) | C1 (Fe d 28%, Sc d 25% and Co d 18%) | 0.0011, 0.0028, 0.0236 | 0.0008 | 0.0020 | 0.0165 | weak |
| 2.662 | 2 | V6 (H s 61% and Cs p 22%) | C1 (Fe d 71% and Sc d 14%) | 0.0115, 0.0033, 0.0054 | 0.0080 | 0.0023 | 0.0038 | weak |
| 2.666 | 2 | V1 (Fe d 90%) | C3 (Co d 33%, Fe d 21%, Sc d 14% and Cs d 14%) | 0.0002, 0.0007, 0.0015 | 0.0001 | 0.0005 | 0.0010 | weak |

At (0.333, 0, 0.333):

| ΔE (eV) | Spin | From | To | r² along x, y, z (Å²) | f along x | f along y | f along z | Kind |
| --- | --- | --- | --- | --- | --- | --- | --- | --- |
| 2.333 | 2 | V1 (Fe d 90%) | C1 (Fe d 71% and Sc d 15%) | 0.0020, 0.0043, 0.0023 | 0.0012 | 0.0026 | 0.0014 | weak |
| 2.457 | 2 | V2 (Fe d 84%) | C1 (Fe d 71% and Sc d 15%) | 0.0004, 0.0019, 0.0012 | 0.0003 | 0.0012 | 0.0008 | weak |
| 2.513 | 2 | V3 (Co d 95%) | C1 (Fe d 71% and Sc d 15%) | 0.0031, 0.0088, 0.0016 | 0.0021 | 0.0058 | 0.0010 | weak |
| 2.514 | 2 | V1 (Fe d 90%) | C2 (Sc d 27%, Fe d 26% and Co d 23%) | 0.0013, 0.0095, 0.0035 | 0.0009 | 0.0063 | 0.0023 | weak |
| 2.556 | 2 | V4 (Co d 81%) | C1 (Fe d 71% and Sc d 15%) | 0.0027, 0.0182, 0.0005 | 0.0018 | 0.0122 | 0.0004 | weak |
| 2.585 | 2 | V5 (H s 47%, Co d 24% and Cs p 17%) | C1 (Fe d 71% and Sc d 15%) | 0.0125, 0.0083, 0.0040 | 0.0085 | 0.0056 | 0.0027 | weak |
| 2.599 | 1 | V1 (Co d 96%) | C1 (Fe d 28%, Sc d 22%, Co d 20% and Cs d 11%) | 0.0032, 0.0047, 0.0022 | 0.0022 | 0.0032 | 0.0015 | weak |
| 2.630 | 1 | V2 (Co d 93%) | C1 (Fe d 28%, Sc d 22%, Co d 20% and Cs d 11%) | 0.0032, 0.0118, 0.0016 | 0.0022 | 0.0081 | 0.0011 | weak |
| 2.638 | 2 | V2 (Fe d 84%) | C2 (Sc d 27%, Fe d 26% and Co d 23%) | 0.0003, 0.0088, 0.0009 | 0.0002 | 0.0061 | 0.0006 | weak |
| 2.652 | 2 | V1 (Fe d 90%) | C3 (Co d 28%, Fe d 21%, Sc d 20% and Cs d 14%) | 0.0002, 0.0021, 0.0010 | 0.0001 | 0.0015 | 0.0007 | weak |
| 2.657 | 2 | V6 (H s 62% and Cs p 22%) | C1 (Fe d 71% and Sc d 15%) | 0.0080, 0.0046, 0.0025 | 0.0056 | 0.0032 | 0.0018 | weak |
| 2.670 | 1 | V3 (H s 57%, Cs p 20% and Co d 14%) | C1 (Fe d 28%, Sc d 22%, Co d 20% and Cs d 11%) | 0.0077, 0.0088, 0.0408 | 0.0054 | 0.0062 | 0.0286 | weak |

At Γ:

| ΔE (eV) | Spin | From | To | r² along x, y, z (Å²) | f along x | f along y | f along z | Kind |
| --- | --- | --- | --- | --- | --- | --- | --- | --- |
| 2.368 | 2 | V1 (Fe d 90%) | C1 (Fe d 70% and Sc d 17%) | 0.0012, 0.0052, 0.0008 | 0.0008 | 0.0032 | 0.0005 | weak |
| 2.495 | 2 | V2 (Fe d 81% and Co d 15%) | C1 (Fe d 70% and Sc d 17%) | 0.0000, 0.0014, 0.0003 | 0.0000 | 0.0009 | 0.0002 | forbidden |
| 2.540 | 2 | V3 (Co d 93%) | C1 (Fe d 70% and Sc d 17%) | 0.0001, 0.0167, 0.0030 | 0.0001 | 0.0111 | 0.0020 | weak |
| 2.561 | 2 | V1 (Fe d 90%) | C2 (Sc d 32%, Fe d 32% and Co d 17%) | 0.0007, 0.0090, 0.0033 | 0.0005 | 0.0061 | 0.0022 | weak |
| 2.593 | 2 | V4 (Co d 82% and Fe d 12%) | C1 (Fe d 70% and Sc d 17%) | 0.0076, 0.0048, 0.0006 | 0.0052 | 0.0032 | 0.0004 | weak |
| 2.617 | 2 | V1 (Fe d 90%) | C3 (Co d 37%, Fe d 19%, Cs d 16% and Sc d 12%) | 0.0004, 0.0003, 0.0003 | 0.0003 | 0.0002 | 0.0002 | forbidden |
| 2.631 | 1 | V1 (Co d 95%) | C1 (Fe d 30%, Sc d 23%, Co d 20% and Cs d 11%) | 0.0011, 0.0081, 0.0074 | 0.0008 | 0.0056 | 0.0051 | weak |
| 2.651 | 1 | V1 (Co d 95%) | C2 (Fe d 31%, Sc d 24%, Co d 16% and Cs d 13%) | 0.0035, 0.0001, 0.0014 | 0.0024 | 0.0001 | 0.0010 | weak |
| 2.651 | 2 | V5 (H s 61% and Cs p 23%) | C1 (Fe d 70% and Sc d 17%) | 0.0000, 0.0021, 0.0019 | 0.0000 | 0.0014 | 0.0013 | weak |
| 2.668 | 1 | V2 (Co d 96%) | C1 (Fe d 30%, Sc d 23%, Co d 20% and Cs d 11%) | 0.0013, 0.0032, 0.0005 | 0.0009 | 0.0023 | 0.0003 | weak |
| 2.688 | 1 | V2 (Co d 96%) | C2 (Fe d 31%, Sc d 24%, Co d 16% and Cs d 13%) | 0.0064, 0.0119, 0.0007 | 0.0045 | 0.0084 | 0.0005 | weak |
| 2.689 | 2 | V2 (Fe d 81% and Co d 15%) | C2 (Sc d 32%, Fe d 32% and Co d 17%) | 0.0002, 0.0042, 0.0014 | 0.0001 | 0.0029 | 0.0010 | weak |

The lowest transition, at (0.333, 0, 0.333), goes from Fe d 90% to Fe d 71% and Sc d 15%. It is weak, with f = 0.003 along y. None of the transitions listed is allowed.

#### The spectrum

These are rows of VASP's imaginary part, every 0.1 eV and then every 0.5, on the 3×3×2 mesh, from just under the gap, before any shift.

```
  frequency dependent IMAGINARY DIELECTRIC FUNCTION (independent particle, no local field effects) density-density
     E(ev)      X         Y         Z        XY        YZ        ZX
    2.100000    0.000000    0.000000    0.000000    0.000000    0.000000    0.000000
    2.200000    0.000000    0.000000    0.000000    0.000000    0.000000    0.000000
    2.300000    0.000000    0.000000    0.000000    0.000000    0.000000    0.000000
    2.400000    0.000000    0.000000    0.000000    0.000000    0.000000    0.000000
    2.500000    0.000000    0.000000    0.000000    0.000000    0.000000    0.000000
    2.600000    0.008198    0.013730    0.009722    0.006603   -0.001707   -0.001769
    2.700000    0.072412    0.078936    0.139621    0.020255   -0.009337    0.002406
    2.800000    0.085291    0.187305    0.231732    0.038935   -0.049238    0.018415
    2.900000    0.244779    0.511799    0.361859    0.175151   -0.069938   -0.014895
    3.000000    0.343170    0.646007    0.450355    0.215220   -0.124151    0.018294
    3.100000    0.313425    0.424788    0.565680    0.100631   -0.031582    0.024641
    3.200000    0.510993    0.596307    0.980021    0.117523    0.086312    0.197279
    3.300000    0.636541    0.770504    1.009362    0.128200    0.094431    0.005740
    3.400000    0.643599    0.521235    0.744172   -0.012637   -0.000171   -0.014402
    3.500000    0.899346    0.873841    0.910429   -0.067961    0.014609   -0.187255
    3.600000    1.308798    1.109686    1.062458   -0.077625    0.092460   -0.161788
    3.700000    1.277729    1.047256    1.077049   -0.075107   -0.013048    0.036043
    3.800000    1.663434    1.385932    1.249507   -0.313100   -0.031377    0.126653
    3.900000    1.543738    1.271531    1.282702    0.003869    0.005550    0.136757
    4.000000    1.688580    1.551453    1.350529   -0.191166   -0.206777    0.228870
    4.100000    2.347137    1.575531    1.498966   -0.355161   -0.176875    0.441286
    4.200000    2.122901    2.287023    1.960849    0.348367   -0.066703    0.068739
    4.300000    1.947717    2.634771    1.923401    0.365694    0.132263    0.134803
    4.400000    2.081888    1.810509    1.820166   -0.046937    0.096776   -0.047616
    4.500000    2.224971    2.949643    1.997664    0.212155   -0.035632    0.194863
    4.600000    2.446940    2.998491    2.833936   -0.198329   -0.120725    0.191914
    4.700000    2.726950    3.400879    3.281790   -0.407674   -0.354828   -0.446739
    4.800000    3.646424    2.793740    2.127353    0.303193   -0.094623   -0.179010
    4.900000    3.203973    3.867826    2.881356    0.059973   -0.462028   -0.069876
    5.000000    2.766312    3.162204    2.635829   -0.105236    0.234671    0.157922
    5.100000    2.276584    3.295299    2.703197    0.056046    0.036071   -0.215996
    5.200000    2.092848    2.804516    2.134629   -0.084531    0.036293   -0.142902
    5.300000    1.992170    2.290089    2.644838   -0.039776   -0.117856    0.003940
    5.400000    1.641574    2.154424    2.108042   -0.111013   -0.071676    0.056003
    5.500000    1.805694    2.246489    2.595170    0.164403    0.034723   -0.156119
    5.600000    2.508988    2.553114    2.615760   -0.371350   -0.334416    0.511263
    5.700000    1.851519    1.988726    2.481775   -0.094247   -0.080459    0.090551
    5.800000    2.343266    2.133034    2.894994    0.038461   -0.187168    0.031679
    5.900000    2.368830    1.839177    2.481627    0.022532    0.061536    0.006095
    6.000000    2.015100    2.446876    2.425867    0.490860   -0.026914    0.139068
    6.100000    2.354022    2.657198    2.310015    0.283672   -0.124939   -0.056001
    6.200000    2.300507    2.274905    2.476932    0.198229   -0.385201   -0.042335
    6.300000    2.548700    2.782546    2.394878    0.586524   -0.489844   -0.190369
    6.400000    2.734623    2.903785    2.390982    0.507702   -0.126391    0.086571
    6.500000    2.365831    2.308182    2.403737    0.165661   -0.114946   -0.193493
    6.600000    2.172476    2.058134    2.037032    0.183252   -0.130919    0.198133
    6.700000    2.009757    2.074669    2.296288    0.053822    0.168532   -0.142313
    6.800000    2.289323    2.319267    2.361691    0.258000    0.123198   -0.031849
    6.900000    2.036035    2.264191    2.125903    0.131173   -0.042615   -0.232842
    7.000000    2.378335    2.625957    2.522082    0.294831    0.124244   -0.121312
    7.100000    2.248236    2.333810    2.228885    0.048310    0.066413    0.046455
    7.200000    2.193274    2.440574    2.419160    0.118513    0.141232    0.004882
    7.300000    2.347096    2.208271    1.881931    0.137095    0.069193   -0.220623
    7.400000    2.635813    2.193994    2.068386    0.105256    0.022244   -0.026964
    7.500000    2.100347    2.090332    1.987046    0.138953    0.009723   -0.139237
    7.600000    2.073566    2.188700    2.089751   -0.190590    0.268686   -0.256165
    7.700000    2.117257    2.329775    2.184590   -0.093254    0.145061   -0.088110
    7.800000    1.951018    1.993256    2.135825   -0.082092    0.253064   -0.213402
    7.900000    1.857379    2.056479    1.862485    0.031901    0.074070    0.008286
    8.000000    2.177396    2.319954    1.948576    0.146918    0.032603   -0.184327
    8.100000    1.948395    1.996894    1.664461    0.042548    0.094551   -0.048208
    8.200000    1.694184    1.516017    1.597237    0.152710    0.035860   -0.130806
    8.300000    1.556055    1.749952    1.683938    0.043100    0.025193   -0.081123
    8.400000    1.675008    1.796474    2.059785   -0.009072    0.111608   -0.173793
    8.500000    1.557447    1.723560    1.722627    0.101275    0.010535   -0.067512
    8.600000    1.587703    1.743464    1.600572    0.109158   -0.041710    0.030404
    8.700000    1.512510    1.291821    1.414604    0.016552    0.051292   -0.039351
    8.800000    1.417237    1.468669    1.560107    0.081225   -0.071085   -0.065984
    8.900000    1.351928    1.531032    1.337315    0.059608   -0.004640   -0.082751
    9.000000    1.314450    1.467475    1.447835    0.033960    0.034120    0.026947
    9.100000    1.302844    1.302343    1.265619    0.022149   -0.076942    0.038410
    9.200000    1.368116    1.554062    1.170010   -0.018033    0.001033    0.026585
    9.300000    1.141257    1.161100    1.196769   -0.065345   -0.083251    0.046558
    9.400000    1.164763    1.183004    1.062582    0.040169    0.003418    0.033074
    9.500000    1.044003    1.090852    1.021420    0.014917    0.002593    0.113448
    9.600000    1.091709    1.126565    1.091949   -0.030485   -0.087758    0.009000
    9.700000    0.998196    1.105397    1.108002    0.014730   -0.041251    0.031397
    9.800000    1.037135    1.102129    1.068122    0.039737    0.016072    0.055292
    9.900000    1.096067    1.176896    1.285560    0.005670    0.000616    0.012682
   10.000000    1.099129    1.020300    1.110612   -0.083863   -0.058476    0.000966
   10.100000    1.062879    0.988330    0.982089   -0.015100   -0.062329    0.051909
   10.200000    0.973550    0.921217    0.995062   -0.014045   -0.025007    0.076395
   10.300000    0.979812    0.959538    0.920847   -0.032977   -0.025092    0.095376
   10.400000    0.958047    0.885120    0.926457   -0.009832   -0.008966   -0.044197
   10.500000    0.919906    0.800721    0.897930    0.007418   -0.007151    0.017939
   10.600000    0.930497    0.872106    0.936500   -0.023180   -0.053587    0.027738
   10.700000    1.056727    0.863236    0.970029   -0.103715    0.004437    0.097917
   10.800000    0.962206    0.896579    0.999851   -0.021148   -0.059653    0.085106
   10.900000    1.125533    1.089189    1.152413   -0.035576    0.051589    0.093068
   11.000000    1.098054    0.945365    1.123557   -0.026608    0.069627    0.089022
   11.100000    1.292238    1.124809    1.264172   -0.049813    0.057885    0.071195
   11.200000    1.280889    1.391755    1.495851   -0.040060    0.069215    0.112113
   11.300000    1.364619    1.347075    1.450665   -0.032307   -0.016510   -0.004658
   11.400000    1.454149    1.335163    1.591936   -0.102979    0.038380    0.063017
   11.500000    1.656318    1.419329    1.614395   -0.143426   -0.091529    0.139640
   11.600000    1.816576    1.650865    1.859362   -0.181410    0.133622    0.193075
   11.700000    2.120173    1.695959    1.927733   -0.198160   -0.001772    0.063078
   11.800000    2.122879    2.015772    2.197598   -0.029219    0.006726   -0.001146
   11.900000    2.773189    2.092351    2.183055   -0.042229    0.076462   -0.084018
   12.000000    2.555667    2.390520    2.240351   -0.005887    0.035434    0.134425
   12.100000    2.561170    2.487432    2.398498   -0.191096   -0.018946    0.078546
   12.200000    2.817677    2.745957    2.583160   -0.017325    0.270500    0.175759
   12.300000    2.785660    2.988035    2.854552   -0.006417   -0.121346    0.019352
   12.500000    2.770281    2.364321    2.178645   -0.156446   -0.014457    0.155725
   13.000000    2.630633    2.660202    2.813733   -0.041289    0.008172   -0.019102
   13.500000    2.742003    2.915222    2.429955   -0.055568   -0.070242   -0.009884
   14.000000    2.353347    2.325587    2.328788    0.135035    0.057767   -0.094521
   14.500000    2.278786    2.090668    2.220748    0.010659    0.056453    0.032353
   15.000000    2.146029    2.082869    2.026846    0.174176    0.116268   -0.120561
   15.500000    1.955035    2.112533    1.886619   -0.009732   -0.012644   -0.051127
   16.000000    1.887440    1.764580    1.818436   -0.179187    0.041773    0.021327
   16.500000    1.594238    1.679892    1.782964   -0.068241    0.018315   -0.005580
   17.000000    1.418422    1.487703    1.618264   -0.056170    0.040526   -0.025073
   17.500000    1.221514    1.232394    1.306183    0.012328   -0.023012    0.031225
   18.000000    0.977387    0.939577    1.000972    0.000080    0.014802   -0.005355
   18.500000    0.800156    0.754630    0.784282    0.015666    0.002214   -0.026220
   19.000000    0.675429    0.639068    0.656571    0.030942    0.032016    0.004721
   19.500000    0.601649    0.614458    0.610803   -0.003312   -0.023795    0.018072
   20.000000    0.513289    0.550682    0.512423    0.016924    0.057604    0.018156
   20.500000    0.445426    0.440786    0.410906    0.005553    0.003474    0.032427
```

Every transition under 30 eV was moved up by the 1.122 eV that brings the gap to HSE06's, with its dipole kept, and ε₁ was found again. That takes the mean static permittivity from 3.25 to 2.95, with principal values from 2.92 to 3.01.

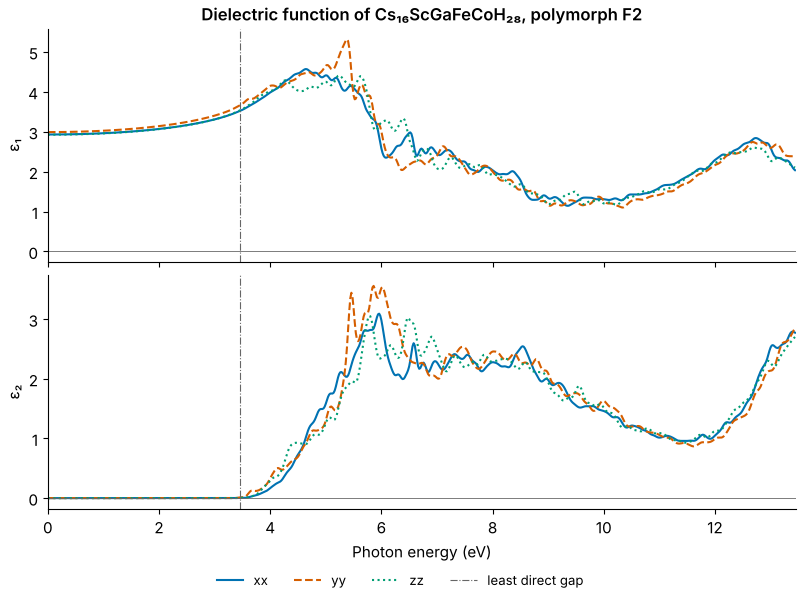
Ordering F2-2 (P1). The real (top) and imaginary (bottom) diagonal parts of the dielectric tensor from independent transitions in r²SCAN+rVV10+U, moved up by 1.12 eV to HSE06's gap, smoothed by 0.05 eV.

The table gives the tensor that results, in the axes above, each value as a mean over 0.02 eV. The complex index is n + ik = √ε, the absorption coefficient is α = 4πk/λ, and the reflectance face on is |(√ε − 1)/(√ε + 1)|². In the table n, k and α are those of the mean of the tensor's diagonal, and R is the mean over its three principal polarisations.

| Energy (eV) | ε₁ xx | ε₁ yy | ε₁ zz | ε₁ xy | ε₁ xz | ε₁ yz | ε₂ xx | ε₂ yy | ε₂ zz | ε₂ xy | ε₂ xz | ε₂ yz | n | k | α (1/µm) | R (%) |
| --- | --- | --- | --- | --- | --- | --- | --- | --- | --- | --- | --- | --- | --- | --- | --- | --- |
| 0.0 | 2.93 | 2.99 | 2.93 | 0.03 | 0.00 | -0.01 | 0.00 | 0.00 | 0.00 | 0.00 | 0.00 | 0.00 | 1.717 | 0.000 | 0.00 | 7.0 |
| 0.5 | 2.94 | 3.00 | 2.93 | 0.03 | 0.00 | -0.01 | 0.00 | 0.00 | 0.00 | 0.00 | 0.00 | 0.00 | 1.720 | 0.000 | 0.00 | 7.0 |
| 1.0 | 2.96 | 3.03 | 2.96 | 0.03 | 0.00 | -0.01 | 0.00 | 0.00 | 0.00 | 0.00 | 0.00 | 0.00 | 1.727 | 0.000 | 0.00 | 7.1 |
| 1.5 | 3.00 | 3.07 | 3.00 | 0.04 | 0.00 | -0.01 | 0.00 | 0.00 | 0.00 | 0.00 | 0.00 | 0.00 | 1.739 | 0.000 | 0.00 | 7.3 |
| 2.0 | 3.07 | 3.14 | 3.07 | 0.04 | 0.00 | -0.01 | 0.00 | 0.00 | 0.00 | 0.00 | 0.00 | 0.00 | 1.758 | 0.000 | 0.00 | 7.6 |
| 2.5 | 3.17 | 3.24 | 3.16 | 0.04 | 0.00 | -0.01 | 0.00 | 0.00 | 0.00 | 0.00 | 0.00 | 0.00 | 1.786 | 0.000 | 0.00 | 8.0 |
| 2.6 | 3.19 | 3.27 | 3.19 | 0.05 | 0.00 | -0.01 | 0.00 | 0.00 | 0.00 | 0.00 | 0.00 | 0.00 | 1.793 | 0.000 | 0.00 | 8.1 |
| 2.7 | 3.22 | 3.30 | 3.21 | 0.05 | 0.00 | -0.01 | 0.00 | 0.00 | 0.00 | 0.00 | 0.00 | 0.00 | 1.801 | 0.000 | 0.00 | 8.2 |
| 2.8 | 3.24 | 3.33 | 3.24 | 0.05 | 0.00 | -0.01 | 0.00 | 0.00 | 0.00 | 0.00 | 0.00 | 0.00 | 1.809 | 0.000 | 0.00 | 8.3 |
| 2.9 | 3.27 | 3.37 | 3.27 | 0.05 | 0.00 | -0.01 | 0.00 | 0.00 | 0.00 | 0.00 | 0.00 | 0.00 | 1.818 | 0.000 | 0.00 | 8.4 |
| 3.0 | 3.31 | 3.40 | 3.31 | 0.05 | 0.00 | -0.01 | 0.00 | 0.00 | 0.00 | 0.00 | 0.00 | 0.00 | 1.828 | 0.000 | 0.00 | 8.6 |
| 3.1 | 3.35 | 3.45 | 3.35 | 0.06 | 0.00 | -0.01 | 0.00 | 0.00 | 0.00 | 0.00 | 0.00 | 0.00 | 1.838 | 0.000 | 0.00 | 8.7 |
| 3.2 | 3.39 | 3.49 | 3.39 | 0.06 | 0.00 | -0.01 | 0.00 | 0.00 | 0.00 | 0.00 | 0.00 | 0.00 | 1.850 | 0.000 | 0.00 | 8.9 |
| 3.3 | 3.43 | 3.55 | 3.44 | 0.07 | 0.00 | -0.01 | 0.00 | 0.00 | 0.00 | 0.00 | 0.00 | 0.00 | 1.864 | 0.000 | 0.00 | 9.1 |
| 3.4 | 3.49 | 3.62 | 3.50 | 0.07 | 0.01 | -0.01 | 0.00 | 0.00 | 0.00 | 0.00 | 0.00 | 0.00 | 1.880 | 0.000 | 0.00 | 9.3 |
| 3.5 | 3.54 | 3.67 | 3.55 | 0.07 | 0.00 | -0.03 | 0.00 | 0.00 | 0.00 | 0.00 | 0.00 | 0.00 | 1.894 | 0.001 | 0.02 | 9.5 |
| 3.6 | 3.63 | 3.83 | 3.65 | 0.11 | 0.01 | -0.02 | 0.01 | 0.05 | 0.00 | -0.01 | 0.00 | 0.01 | 1.924 | 0.005 | 0.19 | 10.0 |
| 3.7 | 3.69 | 3.75 | 3.73 | 0.06 | 0.00 | -0.05 | 0.05 | 0.10 | 0.01 | 0.05 | 0.00 | 0.00 | 1.930 | 0.013 | 0.49 | 10.1 |
| 3.8 | 3.79 | 3.86 | 3.89 | 0.07 | 0.03 | -0.04 | 0.05 | 0.10 | 0.06 | 0.03 | 0.00 | 0.00 | 1.962 | 0.018 | 0.70 | 10.5 |
| 3.9 | 3.87 | 4.00 | 3.97 | 0.07 | 0.02 | -0.04 | 0.10 | 0.17 | 0.20 | 0.05 | 0.02 | -0.02 | 1.987 | 0.039 | 1.55 | 10.9 |
| 4.0 | 4.02 | 4.25 | 4.08 | 0.14 | -0.01 | -0.06 | 0.18 | 0.37 | 0.29 | 0.12 | 0.00 | -0.05 | 2.030 | 0.069 | 2.78 | 11.6 |
| 4.1 | 4.13 | 4.23 | 4.08 | 0.11 | 0.05 | 0.00 | 0.23 | 0.46 | 0.29 | 0.15 | -0.01 | -0.10 | 2.037 | 0.081 | 3.36 | 11.7 |
| 4.2 | 4.23 | 4.15 | 4.30 | 0.00 | 0.02 | 0.07 | 0.28 | 0.44 | 0.54 | 0.11 | 0.08 | -0.04 | 2.058 | 0.102 | 4.35 | 12.1 |
| 4.3 | 4.30 | 4.24 | 4.37 | -0.01 | 0.00 | 0.10 | 0.50 | 0.51 | 0.80 | 0.09 | 0.18 | -0.01 | 2.079 | 0.145 | 6.33 | 12.5 |
| 4.4 | 4.40 | 4.28 | 4.12 | -0.07 | -0.04 | 0.04 | 0.49 | 0.58 | 0.93 | 0.06 | 0.03 | 0.09 | 2.073 | 0.161 | 7.16 | 12.5 |
| 4.5 | 4.39 | 4.30 | 3.94 | -0.09 | -0.09 | 0.01 | 0.78 | 0.67 | 0.98 | -0.01 | 0.01 | 0.00 | 2.061 | 0.196 | 8.95 | 12.4 |
| 4.6 | 4.52 | 4.38 | 4.00 | -0.14 | -0.07 | 0.02 | 0.89 | 0.92 | 0.90 | 0.00 | -0.17 | 0.03 | 2.084 | 0.217 | 10.10 | 12.8 |
| 4.7 | 4.50 | 4.54 | 4.16 | -0.01 | 0.16 | 0.03 | 1.15 | 1.02 | 0.87 | -0.08 | -0.17 | 0.05 | 2.111 | 0.240 | 11.41 | 13.3 |
| 4.8 | 4.48 | 4.32 | 4.08 | -0.03 | 0.22 | 0.00 | 1.24 | 1.09 | 1.16 | -0.02 | 0.03 | 0.06 | 2.091 | 0.278 | 13.54 | 13.1 |
| 4.9 | 4.28 | 4.50 | 4.17 | -0.02 | 0.21 | -0.07 | 1.52 | 1.13 | 0.95 | -0.15 | 0.10 | 0.03 | 2.097 | 0.286 | 14.22 | 13.3 |
| 5.0 | 4.53 | 4.73 | 4.34 | 0.15 | 0.14 | -0.01 | 1.46 | 1.16 | 1.26 | -0.08 | 0.13 | -0.02 | 2.150 | 0.300 | 15.23 | 14.1 |
| 5.1 | 4.18 | 4.44 | 4.10 | 0.10 | 0.10 | -0.28 | 1.86 | 1.66 | 1.39 | -0.11 | 0.20 | -0.06 | 2.096 | 0.389 | 20.13 | 13.9 |
| 5.2 | 4.61 | 4.78 | 4.47 | 0.08 | 0.16 | -0.09 | 1.84 | 1.37 | 1.31 | -0.11 | 0.25 | -0.05 | 2.177 | 0.346 | 18.21 | 14.8 |
| 5.3 | 4.05 | 5.38 | 4.36 | 0.70 | -0.42 | 0.05 | 2.02 | 1.75 | 1.68 | 0.15 | 0.18 | -0.05 | 2.184 | 0.416 | 22.36 | 15.3 |
| 5.4 | 4.10 | 5.65 | 4.20 | 0.52 | 0.05 | 0.41 | 1.88 | 2.60 | 1.96 | 0.41 | 0.03 | -0.01 | 2.211 | 0.486 | 26.58 | 16.0 |
| 5.5 | 3.88 | 2.60 | 3.91 | -0.58 | -0.38 | -0.29 | 2.31 | 2.29 | 2.08 | 0.11 | 0.12 | 0.02 | 1.947 | 0.572 | 31.87 | 14.0 |
| 5.6 | 3.76 | 4.12 | 4.40 | -0.71 | -0.21 | -0.28 | 2.32 | 2.73 | 2.14 | 0.13 | 0.22 | 0.11 | 2.102 | 0.570 | 32.37 | 15.7 |
| 5.7 | 3.40 | 3.64 | 4.13 | 0.03 | -0.13 | -0.38 | 3.46 | 3.97 | 2.67 | -1.35 | 0.27 | -0.30 | 2.090 | 0.805 | 46.52 | 18.1 |
| 5.8 | 3.34 | 4.40 | 3.51 | -0.02 | -0.31 | -0.66 | 3.35 | 3.11 | 3.34 | -0.54 | -0.81 | 0.00 | 2.088 | 0.782 | 45.97 | 17.7 |
| 5.9 | 3.66 | 2.68 | 2.77 | 0.37 | -0.15 | 0.36 | 2.93 | 3.19 | 2.59 | 0.18 | -0.16 | -0.14 | 1.902 | 0.763 | 45.64 | 15.7 |
| 6.0 | 2.40 | 2.90 | 3.35 | -0.17 | 0.24 | -0.06 | 2.78 | 3.75 | 2.33 | 0.37 | -0.38 | -0.43 | 1.873 | 0.788 | 47.95 | 15.8 |
| 6.1 | 2.45 | 2.44 | 3.41 | -0.04 | 0.10 | 0.25 | 2.34 | 3.29 | 2.43 | 0.01 | 0.08 | 0.33 | 1.820 | 0.739 | 45.68 | 14.4 |
| 6.2 | 2.48 | 2.60 | 3.00 | -0.16 | 0.02 | -0.16 | 2.25 | 2.75 | 2.51 | 0.07 | -0.29 | 0.04 | 1.784 | 0.701 | 44.06 | 13.4 |
| 6.3 | 2.86 | 2.32 | 3.12 | -0.04 | 0.02 | -0.11 | 2.64 | 3.68 | 2.60 | -0.15 | 0.01 | 0.20 | 1.847 | 0.804 | 51.36 | 15.8 |
| 6.4 | 2.81 | 1.91 | 3.25 | 0.06 | 0.01 | 0.01 | 1.92 | 2.58 | 2.65 | -0.06 | 0.08 | -0.33 | 1.764 | 0.675 | 43.82 | 13.1 |
| 6.5 | 2.57 | 2.02 | 1.83 | -0.06 | 0.57 | 0.20 | 1.94 | 2.46 | 2.86 | 0.06 | -0.26 | -0.31 | 1.639 | 0.739 | 48.66 | 13.4 |
| 6.6 | 1.57 | 2.16 | 1.90 | 0.15 | -0.09 | 0.22 | 3.32 | 2.31 | 3.38 | -0.11 | 0.50 | -0.35 | 1.646 | 0.912 | 61.03 | 16.0 |
| 6.7 | 2.82 | 2.38 | 2.55 | -0.19 | 0.23 | -0.19 | 2.01 | 2.29 | 2.40 | 0.03 | 0.26 | -0.01 | 1.732 | 0.644 | 43.76 | 12.1 |
| 6.8 | 2.15 | 1.98 | 2.52 | 0.26 | -0.22 | 0.04 | 2.19 | 2.18 | 2.53 | -0.11 | 0.09 | -0.03 | 1.644 | 0.699 | 48.20 | 12.2 |
| 6.9 | 2.64 | 2.37 | 2.39 | 0.32 | -0.14 | -0.04 | 2.37 | 2.14 | 3.05 | 0.13 | 0.16 | 0.00 | 1.731 | 0.729 | 50.95 | 13.4 |
| 7.0 | 2.41 | 2.30 | 2.13 | 0.28 | 0.00 | 0.17 | 2.25 | 2.05 | 2.51 | 0.14 | -0.04 | -0.06 | 1.658 | 0.684 | 48.54 | 12.0 |
| 7.1 | 2.38 | 2.82 | 2.09 | 0.31 | 0.01 | -0.13 | 2.11 | 2.23 | 2.26 | 0.51 | -0.03 | 0.06 | 1.690 | 0.651 | 46.88 | 11.8 |
| 7.2 | 2.59 | 2.60 | 2.47 | 0.16 | -0.20 | -0.12 | 2.35 | 2.57 | 2.09 | 0.26 | 0.04 | -0.08 | 1.734 | 0.674 | 49.19 | 12.5 |
| 7.3 | 2.37 | 2.44 | 2.37 | 0.07 | -0.20 | -0.12 | 2.52 | 2.32 | 2.45 | 0.33 | 0.00 | -0.30 | 1.704 | 0.713 | 52.72 | 12.8 |
| 7.4 | 2.37 | 2.45 | 2.13 | 0.18 | -0.20 | 0.04 | 2.25 | 2.33 | 2.22 | 0.33 | -0.10 | -0.28 | 1.667 | 0.680 | 51.01 | 12.0 |
| 7.5 | 2.47 | 2.29 | 2.24 | -0.09 | 0.13 | 0.12 | 2.12 | 2.38 | 2.02 | 0.56 | -0.08 | -0.05 | 1.662 | 0.653 | 49.67 | 11.6 |
| 7.6 | 2.01 | 1.87 | 2.25 | -0.36 | -0.07 | 0.09 | 2.40 | 2.42 | 2.30 | 0.31 | -0.16 | -0.07 | 1.608 | 0.738 | 56.83 | 12.7 |
| 7.7 | 1.95 | 1.89 | 1.96 | -0.17 | 0.07 | 0.11 | 2.43 | 2.30 | 2.21 | 0.11 | 0.07 | -0.12 | 1.573 | 0.735 | 57.39 | 12.2 |
| 7.8 | 2.06 | 2.03 | 2.07 | -0.21 | -0.07 | 0.33 | 2.01 | 2.18 | 2.40 | 0.10 | -0.11 | 0.08 | 1.591 | 0.692 | 54.68 | 11.6 |
| 7.9 | 2.17 | 2.13 | 1.87 | 0.03 | -0.09 | 0.09 | 2.25 | 2.35 | 2.52 | 0.13 | 0.04 | 0.19 | 1.612 | 0.737 | 58.99 | 12.5 |
| 8.0 | 1.90 | 1.87 | 1.86 | -0.06 | -0.23 | 0.09 | 2.48 | 2.57 | 2.46 | -0.01 | -0.07 | -0.05 | 1.582 | 0.791 | 64.13 | 13.3 |
| 8.1 | 1.97 | 1.93 | 2.01 | 0.00 | 0.10 | 0.22 | 2.31 | 2.53 | 2.37 | 0.18 | -0.09 | 0.01 | 1.593 | 0.754 | 61.92 | 12.7 |
| 8.2 | 1.97 | 1.80 | 1.79 | -0.22 | 0.06 | 0.21 | 2.30 | 2.44 | 2.42 | 0.13 | 0.08 | -0.09 | 1.561 | 0.764 | 63.53 | 12.7 |
| 8.3 | 1.95 | 1.87 | 1.77 | -0.01 | -0.05 | 0.17 | 2.18 | 2.37 | 2.37 | 0.08 | -0.01 | 0.06 | 1.554 | 0.743 | 62.51 | 12.2 |
| 8.4 | 1.94 | 1.52 | 1.43 | -0.19 | -0.29 | 0.09 | 2.59 | 2.52 | 2.33 | 0.26 | -0.06 | 0.10 | 1.516 | 0.818 | 69.64 | 13.5 |
| 8.5 | 1.89 | 1.55 | 1.67 | -0.15 | 0.03 | 0.09 | 2.52 | 2.25 | 2.19 | 0.19 | -0.12 | 0.03 | 1.513 | 0.766 | 66.00 | 12.3 |
| 8.6 | 1.30 | 1.44 | 1.42 | -0.23 | -0.25 | 0.08 | 2.41 | 2.41 | 2.33 | 0.26 | -0.06 | -0.02 | 1.439 | 0.828 | 72.19 | 13.4 |
| 8.7 | 1.24 | 1.57 | 1.51 | -0.39 | -0.09 | 0.14 | 2.18 | 2.18 | 2.09 | -0.08 | -0.20 | 0.26 | 1.420 | 0.757 | 66.79 | 11.9 |
| 8.8 | 1.28 | 1.31 | 1.41 | -0.02 | 0.10 | -0.02 | 2.10 | 2.53 | 2.10 | -0.19 | -0.15 | 0.15 | 1.404 | 0.798 | 71.21 | 12.5 |
| 8.9 | 1.46 | 1.26 | 1.34 | -0.09 | 0.11 | 0.18 | 1.93 | 2.03 | 2.12 | -0.07 | -0.20 | 0.12 | 1.377 | 0.737 | 66.48 | 11.2 |
| 9.0 | 1.24 | 1.08 | 1.14 | 0.06 | 0.09 | -0.10 | 2.14 | 2.30 | 2.02 | 0.03 | 0.05 | 0.07 | 1.341 | 0.802 | 73.18 | 12.4 |
| 9.1 | 1.48 | 1.34 | 1.31 | 0.04 | -0.07 | -0.08 | 1.80 | 1.78 | 1.61 | 0.10 | -0.05 | 0.10 | 1.341 | 0.647 | 59.66 | 9.1 |
| 9.2 | 1.29 | 1.21 | 1.23 | -0.09 | 0.02 | -0.05 | 1.98 | 1.98 | 1.75 | 0.09 | -0.05 | 0.14 | 1.326 | 0.718 | 66.97 | 10.5 |
| 9.3 | 1.13 | 1.10 | 1.45 | -0.09 | 0.08 | -0.13 | 1.89 | 1.71 | 1.61 | 0.12 | -0.12 | 0.05 | 1.294 | 0.670 | 63.16 | 9.5 |
| 9.4 | 1.15 | 1.29 | 1.46 | -0.02 | 0.11 | -0.02 | 1.59 | 1.81 | 1.71 | -0.05 | -0.09 | 0.02 | 1.312 | 0.649 | 61.87 | 9.0 |
| 9.5 | 1.26 | 1.22 | 1.63 | -0.08 | 0.10 | 0.02 | 1.49 | 1.76 | 1.71 | 0.02 | -0.16 | 0.08 | 1.326 | 0.623 | 59.96 | 8.6 |
| 9.6 | 1.37 | 1.15 | 1.09 | 0.02 | 0.20 | -0.12 | 1.54 | 1.80 | 1.93 | 0.03 | -0.11 | 0.06 | 1.290 | 0.681 | 66.24 | 9.8 |
| 9.7 | 1.38 | 1.28 | 1.24 | -0.06 | 0.12 | -0.12 | 1.53 | 1.59 | 1.47 | 0.11 | 0.03 | -0.01 | 1.285 | 0.594 | 58.44 | 7.9 |
| 9.8 | 1.35 | 1.21 | 1.16 | -0.08 | 0.08 | -0.03 | 1.62 | 1.42 | 1.58 | -0.02 | -0.08 | 0.05 | 1.268 | 0.607 | 60.28 | 8.0 |
| 9.9 | 1.31 | 1.39 | 1.34 | -0.07 | 0.03 | -0.12 | 1.47 | 1.62 | 1.64 | 0.04 | -0.01 | -0.02 | 1.308 | 0.603 | 60.50 | 8.1 |
| 10.0 | 1.30 | 1.23 | 1.14 | -0.09 | 0.09 | 0.02 | 1.55 | 1.78 | 1.58 | 0.05 | -0.11 | -0.09 | 1.277 | 0.640 | 64.83 | 8.7 |
| 10.1 | 1.23 | 1.17 | 1.27 | -0.13 | 0.14 | 0.06 | 1.48 | 1.51 | 1.44 | 0.02 | 0.03 | -0.02 | 1.253 | 0.588 | 60.22 | 7.7 |
| 10.2 | 1.33 | 1.06 | 1.12 | -0.10 | 0.12 | -0.12 | 1.27 | 1.51 | 1.34 | 0.01 | 0.01 | -0.01 | 1.220 | 0.563 | 58.23 | 7.1 |
| 10.3 | 1.27 | 1.15 | 1.22 | -0.11 | 0.13 | 0.00 | 1.27 | 1.41 | 1.10 | 0.00 | 0.02 | -0.01 | 1.217 | 0.518 | 54.12 | 6.1 |
| 10.4 | 1.37 | 1.15 | 1.37 | -0.13 | 0.14 | -0.05 | 1.13 | 1.19 | 1.24 | 0.00 | 0.04 | -0.03 | 1.235 | 0.481 | 50.70 | 5.6 |
| 10.5 | 1.36 | 1.25 | 1.26 | -0.03 | 0.07 | -0.03 | 1.29 | 1.18 | 1.17 | -0.02 | 0.05 | 0.03 | 1.237 | 0.491 | 52.20 | 5.7 |
| 10.6 | 1.37 | 1.27 | 1.36 | -0.10 | 0.13 | -0.03 | 1.22 | 1.18 | 1.24 | 0.02 | 0.08 | -0.04 | 1.252 | 0.485 | 52.07 | 5.7 |
| 10.7 | 1.42 | 1.24 | 1.49 | -0.14 | -0.01 | -0.06 | 1.06 | 1.11 | 1.08 | -0.04 | 0.08 | -0.09 | 1.253 | 0.432 | 46.84 | 4.8 |
| 10.8 | 1.40 | 1.36 | 1.42 | -0.08 | 0.02 | -0.01 | 1.16 | 1.09 | 1.22 | -0.03 | 0.04 | -0.03 | 1.265 | 0.457 | 50.06 | 5.2 |
| 10.9 | 1.54 | 1.43 | 1.48 | -0.05 | 0.05 | 0.10 | 1.17 | 1.11 | 1.17 | -0.03 | 0.05 | -0.06 | 1.296 | 0.443 | 48.95 | 5.2 |
| 11.0 | 1.64 | 1.45 | 1.66 | -0.11 | 0.03 | -0.04 | 1.02 | 0.99 | 1.09 | 0.00 | 0.04 | 0.03 | 1.317 | 0.393 | 43.80 | 4.6 |
| 11.1 | 1.70 | 1.47 | 1.56 | -0.12 | 0.04 | -0.05 | 1.01 | 0.93 | 1.02 | -0.06 | 0.01 | -0.02 | 1.310 | 0.376 | 42.25 | 4.4 |
| 11.2 | 1.71 | 1.48 | 1.61 | -0.06 | 0.06 | 0.02 | 1.07 | 1.10 | 0.95 | -0.02 | 0.06 | -0.07 | 1.324 | 0.392 | 44.54 | 4.7 |
| 11.3 | 1.71 | 1.57 | 1.70 | -0.11 | 0.07 | 0.02 | 0.93 | 0.88 | 0.91 | 0.02 | 0.05 | -0.02 | 1.333 | 0.340 | 38.98 | 4.1 |
| 11.4 | 1.83 | 1.72 | 1.76 | -0.08 | 0.03 | 0.01 | 1.02 | 0.94 | 0.97 | -0.03 | 0.12 | 0.01 | 1.376 | 0.355 | 40.97 | 4.6 |
| 11.5 | 1.87 | 1.69 | 1.86 | -0.06 | -0.04 | 0.05 | 0.93 | 0.88 | 0.88 | -0.02 | 0.01 | -0.02 | 1.383 | 0.324 | 37.80 | 4.4 |
| 11.6 | 1.93 | 1.79 | 1.94 | -0.11 | 0.06 | -0.02 | 0.99 | 0.85 | 0.95 | 0.02 | -0.01 | 0.03 | 1.413 | 0.330 | 38.76 | 4.7 |
| 11.7 | 2.03 | 1.92 | 1.93 | -0.09 | 0.10 | -0.01 | 0.98 | 0.86 | 1.10 | -0.04 | 0.05 | -0.03 | 1.441 | 0.341 | 40.43 | 5.1 |
| 11.8 | 2.02 | 1.92 | 1.95 | -0.12 | 0.05 | 0.08 | 1.13 | 0.95 | 1.08 | -0.07 | 0.07 | -0.03 | 1.448 | 0.364 | 43.49 | 5.4 |
| 11.9 | 2.15 | 2.03 | 2.17 | -0.03 | 0.04 | 0.03 | 1.02 | 0.96 | 1.04 | -0.05 | 0.10 | -0.04 | 1.493 | 0.337 | 40.66 | 5.6 |
| 12.0 | 2.32 | 2.19 | 2.20 | -0.06 | 0.05 | 0.09 | 1.07 | 0.98 | 1.15 | -0.07 | 0.09 | 0.05 | 1.535 | 0.347 | 42.20 | 6.2 |
| 12.1 | 2.39 | 2.19 | 2.29 | -0.08 | 0.02 | 0.06 | 1.11 | 1.05 | 1.13 | -0.01 | 0.05 | 0.06 | 1.554 | 0.353 | 43.29 | 6.5 |
| 12.2 | 2.41 | 2.41 | 2.42 | -0.11 | 0.03 | 0.04 | 1.35 | 1.14 | 1.27 | -0.07 | 0.04 | 0.05 | 1.601 | 0.391 | 48.40 | 7.4 |
| 12.3 | 2.51 | 2.53 | 2.55 | -0.09 | 0.08 | 0.03 | 1.26 | 1.32 | 1.47 | -0.08 | 0.10 | 0.03 | 1.643 | 0.412 | 51.30 | 8.1 |
| 12.4 | 2.54 | 2.47 | 2.44 | -0.11 | -0.03 | -0.01 | 1.36 | 1.28 | 1.40 | -0.06 | 0.04 | 0.02 | 1.629 | 0.413 | 51.96 | 8.0 |
| 12.5 | 2.66 | 2.50 | 2.48 | -0.16 | 0.04 | 0.07 | 1.44 | 1.37 | 1.58 | -0.09 | 0.07 | 0.00 | 1.655 | 0.442 | 56.02 | 8.6 |
| 12.6 | 2.71 | 2.66 | 2.50 | -0.17 | 0.02 | 0.00 | 1.61 | 1.37 | 1.61 | -0.10 | 0.16 | -0.05 | 1.682 | 0.455 | 58.07 | 9.1 |
| 12.7 | 2.87 | 2.73 | 2.61 | -0.06 | 0.01 | 0.09 | 1.78 | 1.74 | 1.90 | -0.21 | 0.13 | 0.15 | 1.734 | 0.520 | 66.98 | 10.5 |
| 12.8 | 2.81 | 2.63 | 2.52 | 0.03 | -0.13 | -0.06 | 1.99 | 1.64 | 1.99 | -0.15 | 0.14 | 0.10 | 1.718 | 0.546 | 70.81 | 10.6 |
| 12.9 | 2.61 | 2.63 | 2.47 | 0.09 | -0.13 | -0.02 | 2.25 | 2.14 | 2.32 | -0.05 | 0.04 | 0.12 | 1.729 | 0.647 | 84.62 | 12.1 |
| 13.0 | 2.64 | 2.48 | 2.12 | 0.01 | -0.02 | -0.08 | 2.66 | 2.16 | 2.25 | -0.08 | -0.14 | 0.13 | 1.701 | 0.693 | 91.32 | 12.5 |
| 13.1 | 2.39 | 2.77 | 2.37 | 0.01 | 0.06 | -0.02 | 2.49 | 2.32 | 2.22 | -0.03 | 0.14 | 0.02 | 1.724 | 0.680 | 90.29 | 12.5 |
| 13.2 | 2.34 | 2.51 | 2.28 | -0.16 | -0.01 | 0.01 | 2.70 | 2.79 | 2.45 | -0.02 | 0.05 | -0.08 | 1.723 | 0.768 | 102.71 | 13.9 |
| 13.3 | 2.44 | 2.45 | 2.25 | 0.12 | -0.03 | 0.12 | 2.45 | 2.54 | 2.58 | -0.17 | 0.16 | 0.26 | 1.710 | 0.738 | 99.50 | 13.3 |
| 13.4 | 2.03 | 2.40 | 2.16 | -0.12 | -0.16 | -0.17 | 2.81 | 2.77 | 2.57 | 0.15 | 0.07 | 0.04 | 1.686 | 0.805 | 109.39 | 14.3 |
| 13.5 | 2.12 | 1.93 | 2.05 | -0.12 | -0.19 | -0.05 | 2.65 | 2.89 | 2.69 | -0.22 | 0.02 | 0.08 | 1.650 | 0.831 | 113.66 | 14.4 |
| 14.0 | 1.39 | 1.58 | 1.61 | -0.09 | -0.33 | -0.14 | 3.18 | 2.84 | 2.63 | 0.00 | -0.12 | 0.08 | 1.547 | 0.931 | 132.17 | 16.0 |
| 14.5 | 0.95 | 0.97 | 0.79 | 0.25 | -0.10 | 0.02 | 2.59 | 2.98 | 2.76 | -0.05 | -0.04 | 0.00 | 1.383 | 1.004 | 147.55 | 17.3 |
| 15.0 | 0.59 | 0.64 | 0.69 | 0.15 | -0.16 | -0.08 | 2.64 | 2.50 | 2.44 | 0.12 | -0.02 | 0.11 | 1.274 | 0.992 | 150.82 | 17.3 |
| 15.5 | 0.31 | 0.31 | 0.32 | 0.10 | 0.05 | 0.01 | 2.23 | 2.31 | 2.28 | 0.02 | 0.01 | 0.04 | 1.142 | 0.996 | 156.42 | 18.2 |
| 16.0 | 0.45 | 0.22 | 0.35 | -0.02 | 0.00 | -0.03 | 1.90 | 2.11 | 1.98 | 0.04 | 0.02 | -0.01 | 1.087 | 0.919 | 148.97 | 16.4 |
| 16.5 | 0.14 | 0.13 | 0.15 | -0.01 | 0.06 | -0.06 | 2.01 | 2.00 | 1.97 | -0.08 | -0.11 | -0.05 | 1.034 | 0.963 | 160.99 | 18.3 |
| 17.0 | -0.01 | -0.01 | 0.03 | 0.01 | 0.02 | 0.00 | 1.97 | 1.90 | 1.83 | 0.06 | -0.02 | 0.01 | 0.976 | 0.974 | 167.81 | 19.6 |
| 17.5 | -0.20 | -0.19 | 0.04 | -0.03 | 0.00 | -0.01 | 1.86 | 1.91 | 1.77 | 0.00 | 0.00 | 0.05 | 0.932 | 0.993 | 176.18 | 21.0 |
| 18.0 | -0.32 | -0.36 | -0.16 | -0.01 | -0.04 | -0.01 | 1.41 | 1.56 | 1.63 | -0.03 | -0.02 | -0.06 | 0.800 | 0.958 | 174.70 | 23.2 |
| 18.5 | -0.29 | -0.31 | -0.27 | 0.02 | 0.01 | -0.05 | 1.21 | 1.16 | 1.37 | 0.00 | 0.02 | 0.00 | 0.704 | 0.884 | 165.81 | 23.7 |
| 19.0 | -0.33 | -0.33 | -0.42 | 0.03 | 0.00 | 0.04 | 1.05 | 1.04 | 1.10 | -0.02 | 0.01 | -0.05 | 0.618 | 0.863 | 166.14 | 26.4 |
| 19.5 | -0.27 | -0.26 | -0.27 | -0.02 | -0.01 | 0.02 | 0.85 | 0.82 | 0.89 | -0.01 | -0.02 | 0.04 | 0.560 | 0.762 | 150.55 | 25.7 |
| 20.0 | -0.21 | -0.20 | -0.20 | 0.03 | -0.01 | 0.06 | 0.69 | 0.76 | 0.76 | 0.03 | 0.00 | -0.02 | 0.530 | 0.696 | 141.03 | 25.0 |
| 20.5 | -0.12 | -0.16 | -0.13 | -0.01 | 0.01 | 0.02 | 0.56 | 0.65 | 0.61 | 0.01 | 0.02 | 0.00 | 0.495 | 0.615 | 127.85 | 24.3 |
| 21.0 | -0.04 | -0.08 | -0.10 | -0.02 | 0.01 | 0.02 | 0.49 | 0.47 | 0.49 | 0.01 | -0.01 | 0.01 | 0.457 | 0.528 | 112.43 | 23.9 |
| 21.5 | 0.01 | 0.04 | 0.01 | -0.01 | 0.00 | 0.01 | 0.46 | 0.48 | 0.46 | 0.02 | -0.03 | 0.00 | 0.493 | 0.472 | 102.89 | 19.7 |
| 22.0 | 0.08 | 0.06 | 0.09 | -0.01 | 0.00 | 0.00 | 0.42 | 0.41 | 0.42 | 0.00 | 0.02 | 0.03 | 0.500 | 0.417 | 92.89 | 17.5 |

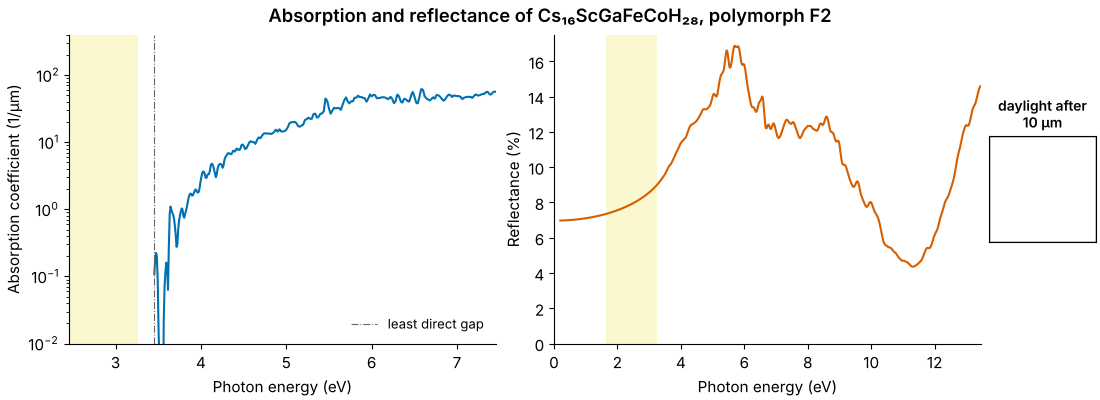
Ordering F2-2 (P1). The absorption coefficient of the mean permittivity (left), and the reflectance face on as a mean over polarisations, smoothed by 0.05 eV (middle), moved up by 1.12 eV to HSE06's gap. Yellow marks the visible range. The square is the colour of daylight after 10 µm of the crystal, with no loss to reflection.

Daylight that has passed 10 µm of the crystal has the CIELAB coordinates L* 100, a* 0, b* 0, which is colourless. With no shift it has L* 94, a* -10, b* 122, which is yellow. Daylight and the eye are the CIE's standards, D65 and the observer of 1931. Excitons, which are left out, absorb below the gap, and so could colour it.

These are the most prominent peaks of the mean ε₂ between bands below 13 eV, after smoothing by 0.1 eV. The shares are those of the transitions within 0.25 eV of each, by the shells on which they start and end.

| Energy (eV) | ε₂ | Largest shares |
| --- | --- | --- |
| 5.86 | 2.99 | H s → Cs d 19% and H s → Sc d 11% |

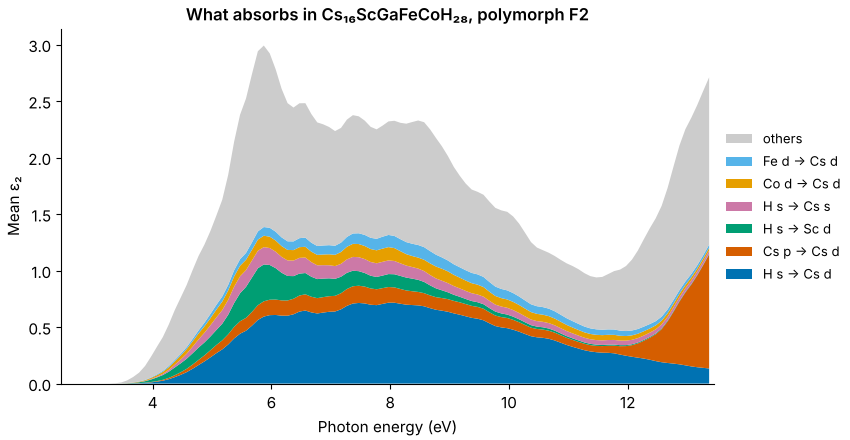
Ordering F2-2 (P1). The mean ε₂, moved up by 1.12 eV to HSE06's gap, smoothed by 0.1 eV and split by the shells on which its transitions start and end. The shares are those at the coarser mesh's points, by the states' weights in the atoms' spheres.

#### Energy loss and films

A fast electron loses energy in proportion to −Im(1/ε), which peaks at a plasmon, where ε₁ passes through zero. A peak at which ε₁ stays far from zero comes from transitions between bands, and the main plasmon can lie above the range shown. Local fields, which are left out, move such peaks, and transitions above 30 eV count here only by their static part. The curve is highest near the end of its range, and isn't reliable there, since local fields can damp such a rise strongly and the calculated bands are running out.

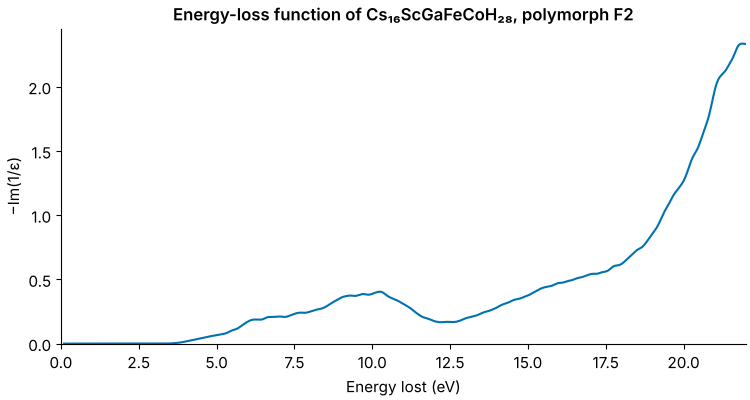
Ordering F2-2 (P1). The loss function of the mean permittivity, as fast electrons would see it at small angles, moved up by 1.12 eV to HSE06's gap, smoothed by 0.1 eV.

| Peak (eV) | −Im(1/ε) | ε₁ there | ε₂ there |
| --- | --- | --- | --- |
| 10.24 | 0.40 | 1.24 | 1.45 |

A free-standing film of thickness d passes the share |(1 − r²) e^(iδ) / (1 − r² e^(2iδ))|² of the light, with r = (√ε − 1)/(√ε + 1) and δ = 2π √ε d/λ. The table gives it in %, for the mean permittivity.

| Wavelength (nm) | 50 nm | 200 nm | 1000 nm |
| --- | --- | --- | --- |
| 193 | 11.5 | 0.0 | 0.0 |
| 248 | 39.5 | 3.5 | 0.0 |
| 355 | 68.2 | 90.5 | 67.3 |
| 405 | 71.1 | 88.5 | 98.7 |
| 486 | 75.9 | 72.7 | 76.1 |
| 589 | 81.1 | 89.2 | 99.9 |
| 656 | 83.8 | 98.4 | 78.5 |
| 1064 | 92.6 | 79.2 | 85.6 |
| 1550 | 96.3 | 75.9 | 88.0 |
| 2500 | 98.5 | 84.2 | 78.3 |

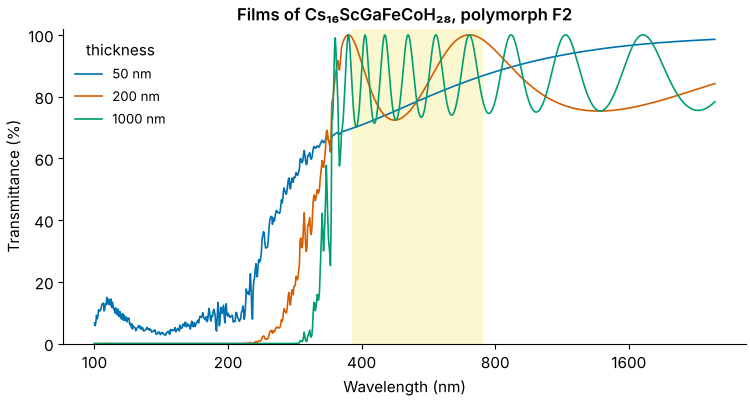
Ordering F2-2 (P1). The transmittance of free-standing films of fine grains, with their interference fringes, moved up by 1.12 eV to HSE06's gap. Yellow marks the visible range.

#### Refractive index

Under the gap the principal indices are the roots of the tensor's eigenvalues, and the birefringence is the greatest less the least. The lattice's part, which lowers the index in the infrared, is left out.

| Wavelength (nm) | Least | Middle | Greatest | Mean | Birefringence |
| --- | --- | --- | --- | --- | --- |
| 405 | 1.818 | 1.826 | 1.859 | 1.834 | 0.041 |
| 486 | 1.776 | 1.782 | 1.811 | 1.790 | 0.034 |
| 589 | 1.751 | 1.756 | 1.783 | 1.763 | 0.031 |
| 656 | 1.742 | 1.746 | 1.772 | 1.753 | 0.030 |
| 1064 | 1.720 | 1.723 | 1.747 | 1.730 | 0.028 |
| 1550 | 1.713 | 1.717 | 1.740 | 1.723 | 0.027 |
| 2500 | 1.710 | 1.713 | 1.736 | 1.720 | 0.027 |
| 5000 | 1.708 | 1.711 | 1.734 | 1.718 | 0.027 |

The Abbe number is (n₅₈₉ − 1)/(n₄₈₆ − n₆₅₆) = 0.7633/0.03616 = 21. Infrared phonons and excitons, which are missing, would both lower it.

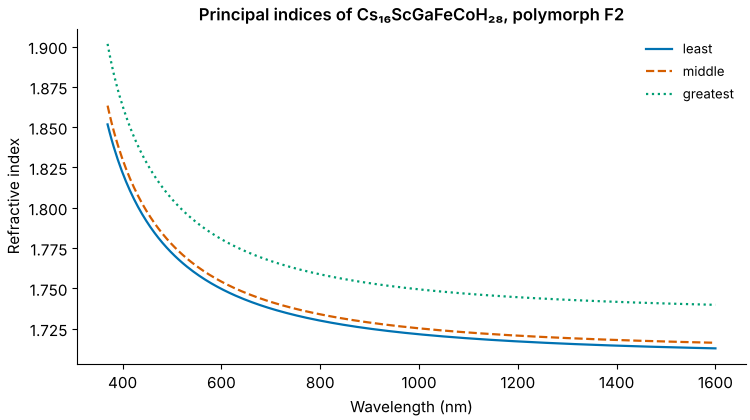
Ordering F2-2 (P1). The three principal refractive indices where the crystal doesn't absorb by direct transitions, moved up by 1.12 eV to HSE06's gap. The lattice's part is left out.

Up to 2.59 eV the mean permittivity fits Sellmeier's form n² = 1.8958 + 1.0536 λ²/(λ² − 0.04580), with λ in µm, and misses by 9.3e-05 as a root mean square. From it come the group index, n − λ dn/dλ, and the dispersion of the group velocity, λ³/(2πc²) d²n/dλ². The lattice's part, which turns the dispersion negative in the infrared, is left out.

| Wavelength (nm) | Index | Group index | Dispersion (fs²/mm) |
| --- | --- | --- | --- |
| 486 | 1.790 | 1.965 | 584 |
| 589 | 1.763 | 1.868 | 388 |
| 656 | 1.754 | 1.834 | 319 |
| 1064 | 1.730 | 1.757 | 159 |
| 1550 | 1.723 | 1.735 | 102 |
| 2500 | 1.720 | 1.724 | 61 |

#### As a solar absorber

A film of thickness d with a mirror behind it absorbs the share 1 − exp(−2αd) of each energy in the standard spectrum AM1.5G (ASTM G173, 1000 W/m²), which gives its short-circuit current J. Its dark current is taken as the emission of a perfect absorber with its gap of 3.4540 eV, without spin–orbit coupling, at 300 K: J₀ = 2πq (kT)³ (x² + 2x + 2) exp(−x)/(h³c²) = 4.68e-52 mA/cm², with q the electron's charge and x the gap over kT. So a weak edge lowers the current, and isn't allowed to raise the open-circuit voltage, V = kT ln(J/J₀ + 1)/q. The efficiency is the greatest power on the diode's curve, J × V × the fill factor, over the sunlight's. All the sunlight above the gap would give 0.5 mA/cm² and 1.5%, which is Shockley and Queisser's limit. Defects, reflection and transport are left out.

| Thickness (nm) | J (mA/cm²) | Share of the light above the gap (%) | V (V) | Fill factor | Efficiency (%) |
| --- | --- | --- | --- | --- | --- |
| 50 | 0.03 | 5 | 2.962 | 0.950 | 0.1 |
| 100 | 0.05 | 10 | 2.978 | 0.950 | 0.1 |
| 200 | 0.09 | 18 | 2.993 | 0.951 | 0.3 |
| 500 | 0.17 | 34 | 3.010 | 0.951 | 0.5 |
| 1000 | 0.25 | 48 | 3.019 | 0.951 | 0.7 |
| 2000 | 0.31 | 61 | 3.025 | 0.951 | 0.9 |
| 5000 | 0.37 | 72 | 3.030 | 0.951 | 1.1 |

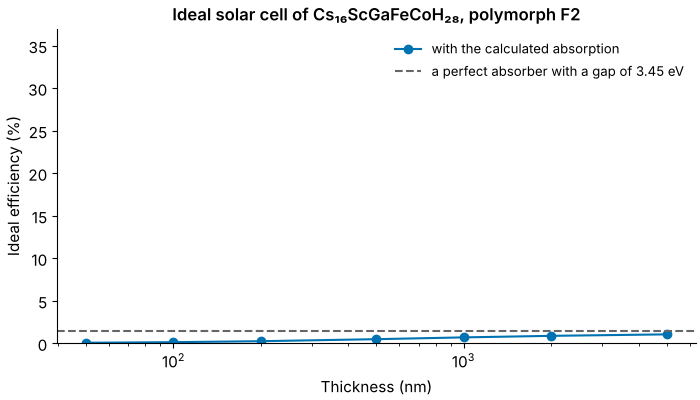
Ordering F2-2 (P1). An ideal solar cell's efficiency against the film's thickness, with two passes of the light and a perfect absorber's dark current.

#### Error bars

Each value was found again from the coarser mesh's spectrum, and with the gap raised by its own error bar. Its error bar is the root of the sum of the two changes' squares. That covers the sampling of the Brillouin zone alone, and not along a₃, where both meshes have the same count. The last column has each value with r²SCAN+rVV10+U's own gap, and so shows how much it hangs on the functional. Neither covers excitons, local fields or the lattice's motion.

|  | Finer mesh | Coarser mesh | Gap raised by its error bar | ± | Shifted by 0.85 eV | With no shift |
| --- | --- | --- | --- | --- | --- | --- |
| Mean electronic permittivity after the shift | 2.949 | 2.941 | 2.943 | 0.010 | 3.015 | 3.253 |
| Least principal permittivity | 2.915 | 2.907 | 2.909 | 0.011 | 2.979 | 3.209 |
| Greatest principal permittivity | 3.006 | 2.998 | 3.000 | 0.011 | 3.075 | 3.325 |
| Mean index at 589 nm | 1.7633 | 1.7609 | 1.7608 | 0.0035 | 1.7894 | 1.8959 |
| Birefringence at 589 nm without local fields | 0.0310 | 0.0311 | 0.0308 | 0.0002 | 0.0333 | 0.0466 |
| Abbe number | 21.1 | 21.1 | 21.4 | 0.3 | 18.3 | – |
| Energy at which absorption first reaches 1 per µm (eV) | 3.637 | 3.638 | 3.677 | 0.039 | 3.559 | 2.732 |
| Absorption 0.5 eV above the least direct gap (1/µm) | 1.83 | 2.30 | 1.88 | 0.47 | 1.69 | 1.30 |
| Absorption 1 eV above the least direct gap (1/µm) | 7.73 | 8.66 | 7.86 | 0.94 | 7.24 | 5.69 |
| Ideal solar efficiency of a 500 nm film (%) | 0.49 | 0.51 | 0.44 | 0.06 | 1.35 | 8.15 |
| Ideal solar efficiency of a 2 µm film (%) | 0.89 | 0.89 | 0.81 | 0.07 | 2.06 | 11.54 |
| Solar limit of a perfect absorber with the same gap (%) | 1.47 | 1.47 | 1.36 | 0.11 | 2.95 | 15.82 |
| Reflectance at 589 nm (%) | 7.63 | 7.60 | 7.59 | 0.05 | 8.01 | 9.57 |

The error bar of HSE06's gaps is the 0.0282 eV between its two meshes, and covers the mesh alone.

### Means over the orderings

The weights are scaled to add to one: 0.643 and 0.357. The spread is the weighted standard deviation, and the error bar is the weighted mean of the orderings' own.

|  | F2-1 (P1) | F2-2 (P1) | Weighted mean | Spread |
| --- | --- | --- | --- | --- |
| Gap in r²SCAN+rVV10+U (eV) | 2.23 | 2.33 | 2.27 | 0.05 |
| Least direct gap in r²SCAN+rVV10+U (eV) | 2.23 | 2.33 | 2.27 | 0.05 |
| Gap in HSE06 (eV) | 3.49 | 3.45 | 3.47 ± 0.01 | 0.02 |
| Least direct gap after the shift (eV) | 3.49 | 3.45 | 3.47 ± 0.01 | 0.01 |
| Mean electronic permittivity after the shift | 2.91 | 2.95 | 2.92 ± 0.01 | 0.02 |
| Most that the missing bands could add to it, by the sum rule | 0.09 | 0.09 | 0.09 | 0.00 |
| Least principal permittivity | 2.88 | 2.92 | 2.89 ± 0.01 | 0.02 |
| Greatest principal permittivity | 2.96 | 3.01 | 2.98 ± 0.01 | 0.02 |
| Mean permittivity with no shift | 3.24 | 3.25 | 3.25 | 0.01 |
| Mean index at 589 nm | 1.749 | 1.763 | 1.754 ± 0.002 | 0.007 |
| Birefringence at 589 nm without local fields | 0.029 | 0.031 | 0.030 ± 0.001 | 0.001 |
| Abbe number | 22 | 21 | 22 ± 1 | 1 |
| Energy at which absorption first reaches 1 per µm (eV) | 3.83 | 3.64 | 3.76 ± 0.10 | 0.09 |
| Absorption 0.5 eV above the least direct gap (1/µm) | 2.5 | 1.8 | 2.3 ± 0.5 | 0.3 |
| Absorption 1 eV above the least direct gap (1/µm) | 7.7 | 7.7 | 7.7 ± 0.4 | 0.0 |
| Ideal solar efficiency of a 500 nm film (%) | 0.3 | 0.5 | 0.4 ± 0.1 | 0.1 |
| Ideal solar efficiency of a 2 µm film (%) | 0.6 | 0.9 | 0.7 ± 0.1 | 0.1 |
| Solar limit of a perfect absorber with the same gap (%) | 1.3 | 1.5 | 1.4 ± 0.1 | 0.1 |
| Reflectance at 589 nm (%) | 7.4 | 7.6 | 7.5 ± 0.1 | 0.1 |

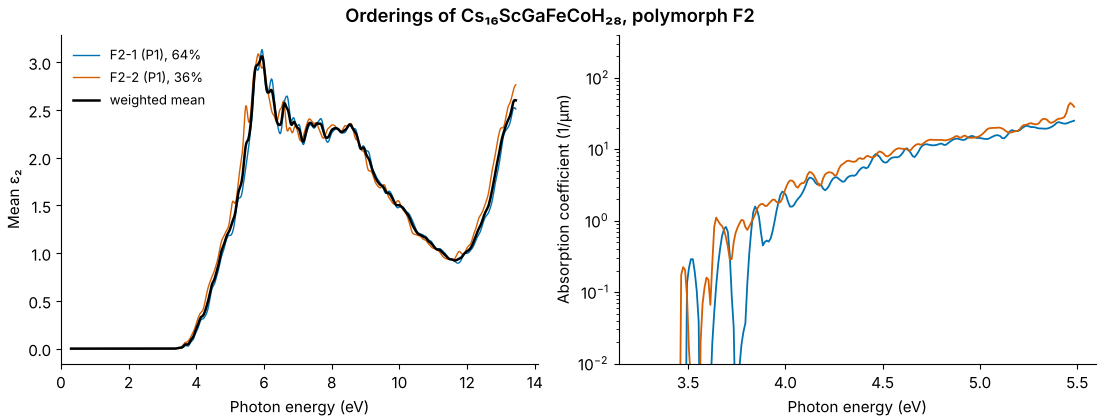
The mean ε₂ of each ordering, with the weight that it stands for at 300 K, and their weighted mean, smoothed by 0.05 eV (left), and each one's absorption near its edge (right). Any shift is each ordering's own.

### Limits

The shift rests on HSE06. Another hybrid can give another gap, which the error bars don't cover.

Local fields differ between the axes, so they can change the birefringence by far more than its error bar here. A self-consistent response to a field includes them, and this spectrum doesn't.

Transitions within an open shell (d–d or f–f), which are weak but can set a crystal's colour, aren't described by independent electrons. Nor are the multiplets and the pull of a hole left in such a shell, so an edge that starts on one is rough.



Further known sources of error: the limited number of empty bands.

## Carrier masses of Cs16ScGaFeCoH28 (F2)

The bands are VASP's, in r²SCAN, with a Hubbard U where the polymorph has one.

The values are those of one ordering, F2-1, which stands for 64% of the polymorph at 300 K. The other orderings are left out, and so is the scattering by disorder.

### The bands

The cell, in Å, is the one relaxed in r²SCAN+rVV10, with 48 atoms. Tensors below are in its Cartesian frame, directions in square brackets are the nearest short multiples of its vectors, within 8°, and k-points are fractions of its reciprocal vectors.

```
    9.9016     0.0368     0.0005
    3.8264    10.8669     0.0070
    2.4877     4.9704    10.4911
```

The density was found in r²SCAN+U without spin–orbit coupling, in VASP, with plane waves to 500 eV on a 3×3×3 mesh. rVV10, which serves the forces, is left out. U − J is 1.5 eV on Fe d, as fixed by matching HSE06's moment in this compound. The moments were started parallel, which needn't be the lowest order, and the cell ended with 1.0 μB. The relaxed orderings of this polymorph have up to 5 in as many atoms, but this ordering had no larger a moment when it was relaxed than it has here. That state is kept at every temperature. That parts the two spins' edges by 332 meV for holes and 100 meV for electrons. Once heat disorders the moments both spins would count alike, which can double a band's effective density of states and add up to (k/e) ln 2 to the size of its Seebeck coefficient.

VASP printed these iterations, with the energy, its change and the residuals:

```
       N       E                     dE             d eps       ncg     rms          rms(c)
DAV:   1     0.249057906992E+04    0.24906E+04   -0.83163E+04 10650   0.129E+03
DAV:   2    -0.191239754433E+03   -0.26818E+04   -0.25375E+04 16665   0.595E+02
DAV:   3    -0.650621444397E+03   -0.45938E+03   -0.45495E+03 18105   0.232E+02
DAV:   4    -0.674941978794E+03   -0.24321E+02   -0.24199E+02 16035   0.567E+01
DAV:   5    -0.676067028988E+03   -0.11251E+01   -0.11207E+01 15495   0.152E+01
DAV:   6    -0.676170192953E+03   -0.10316E+00   -0.10268E+00 14805   0.402E+00    0.459E+01
DAV:   7    -0.604085680100E+03    0.72085E+02   -0.10861E+02 16095   0.983E+01    0.287E+01
DAV:   8    -0.597756724477E+03    0.63290E+01   -0.16227E+01 16890   0.525E+01    0.237E+01
DAV:   9    -0.590509813453E+03    0.72469E+01   -0.38017E+01 15300   0.221E+01    0.154E+01
DAV:  10    -0.590062873991E+03    0.44694E+00   -0.12300E+01 16395   0.190E+01    0.106E+01
DAV:  11    -0.590165852823E+03   -0.10298E+00   -0.14543E+00 16485   0.775E+00    0.699E+00
DAV:  12    -0.590308382191E+03   -0.14253E+00   -0.81224E-01 15465   0.103E+01    0.322E+00
DAV:  13    -0.590243577673E+03    0.64805E-01   -0.29260E-01 15840   0.476E+00    0.147E+00
DAV:  14    -0.590240900341E+03    0.26773E-02   -0.70277E-02 15000   0.148E+00    0.694E-01
DAV:  15    -0.590243201112E+03   -0.23008E-02   -0.18388E-02 16110   0.468E-01    0.590E-01
DAV:  16    -0.590244410860E+03   -0.12097E-02   -0.43036E-03 14715   0.402E-01    0.446E-01
DAV:  17    -0.590244172758E+03    0.23810E-03   -0.48648E-03 14805   0.385E-01    0.119E-01
DAV:  18    -0.590244422754E+03   -0.25000E-03   -0.20251E-03 14490   0.211E-01    0.123E-01
DAV:  19    -0.590244606381E+03   -0.18363E-03   -0.87531E-04 14820   0.133E-01    0.821E-02
DAV:  20    -0.590244817487E+03   -0.21111E-03   -0.14712E-03 12195   0.177E-01    0.586E-02
DAV:  21    -0.590244951507E+03   -0.13402E-03   -0.40506E-04  9900   0.112E-01    0.513E-02
DAV:  22    -0.590245099111E+03   -0.14760E-03   -0.79951E-04 10935   0.133E-01    0.469E-02
DAV:  23    -0.590245299700E+03   -0.20059E-03   -0.20041E-03 12270   0.191E-01    0.442E-02
DAV:  24    -0.590245463107E+03   -0.16341E-03   -0.11649E-03 11445   0.153E-01    0.408E-02
DAV:  25    -0.590245664508E+03   -0.20140E-03   -0.44898E-03 12660   0.252E-01    0.396E-02
DAV:  26    -0.590245860614E+03   -0.19611E-03   -0.37667E-03 12885   0.245E-01    0.358E-02
DAV:  27    -0.590245865709E+03   -0.50954E-05   -0.16947E-02 12690   0.474E-01    0.435E-02
DAV:  28    -0.590246215131E+03   -0.34942E-03   -0.17607E-03 12390   0.176E-01    0.272E-02
DAV:  29    -0.590246324990E+03   -0.10986E-03   -0.19232E-04  9465   0.740E-02    0.183E-02
DAV:  30    -0.590246302824E+03    0.22167E-04   -0.27821E-03 11850   0.201E-01    0.177E-02
DAV:  31    -0.590246380710E+03   -0.77887E-04   -0.68585E-05  9060   0.528E-02    0.723E-03
DAV:  32    -0.590246383488E+03   -0.27782E-05   -0.13399E-04  6375   0.649E-02    0.566E-03
DAV:  33    -0.590246391018E+03   -0.75296E-05   -0.44221E-05  7230   0.476E-02
   1 F= -.59024639E+03 E0= -.59024639E+03  d E =-.241720E-85  mag=     1.0000
```

Transport needs the bands' slopes within a few kT of each edge, which a uniform mesh smooths over where a valley is narrow. So the levels were found on a 6×4×4 mesh. No band bends sharply enough near an edge to need a finer spacing there. The mesh has 52 distinct k-points. 30 valence and 21 conduction levels come within 1.2 eV of the edges, and BoltzTraP2 fitted each by a Fourier series that reaches 103 Å in real space. The density, the levels and the fit took 5249 s on 60 CPUs (Intel Xeon).

These are the levels in eV that VASP returned at those k-points, beginning with the nearest to either edge. V1 is the highest valence level and C1 the lowest conduction level.

| k | V3 | V2 | V1 | C1 | C2 | C3 |
| --- | --- | --- | --- | --- | --- | --- |
| (0, 0, 0) | 1.0034 | 1.2248 | 1.3730 | 3.6608 | 3.7597 | 3.7791 |
| (0, 0, 0.25) | 1.0141 | 1.2233 | 1.3729 | 3.6487 | 3.7501 | 3.7731 |
| (0, 0, 0.5) | 1.0355 | 1.2221 | 1.3728 | 3.6361 | 3.7394 | 3.7683 |
| (0.167, 0, 0.25) | 1.0166 | 1.2217 | 1.3727 | 3.6504 | 3.7400 | 3.7794 |
| (0.167, 0, 0.5) | 1.0414 | 1.2202 | 1.3725 | 3.6415 | 3.7422 | 3.7774 |
| (0.167, 0, 0) | 1.0024 | 1.2223 | 1.3720 | 3.6694 | 3.7528 | 3.7901 |
| (0.333, 0, 0.5) | 1.0377 | 1.2163 | 1.3718 | 3.6533 | 3.7463 | 3.7930 |
| (0.167, 0, −0.25) | 1.0179 | 1.2206 | 1.3717 | 3.6605 | 3.7498 | 3.7930 |
| (0.5, 0, 0.5) | 1.0230 | 1.2142 | 1.3715 | 3.6600 | 3.7487 | 3.7977 |
| (0.333, 0, 0.25) | 1.0120 | 1.2172 | 1.3714 | 3.6632 | 3.7359 | 3.7974 |
| (0, 0.25, −0.25) | 1.0028 | 1.2244 | 1.3713 | 3.6380 | 3.7616 | 3.8113 |
| (0, 0.25, 0) | 1.0011 | 1.2255 | 1.3712 | 3.6497 | 3.7764 | 3.8157 |
| (0.167, −0.25, 0.25) | 1.0017 | 1.2228 | 1.3712 | 3.6390 | 3.7624 | 3.8236 |
| (0, 0.25, 0.5) | 1.0016 | 1.2251 | 1.3710 | 3.6427 | 3.7630 | 3.8092 |
| (0.167, −0.25, 0.5) | 1.0015 | 1.2233 | 1.3710 | 3.6465 | 3.7621 | 3.8292 |
| (0, 0.25, 0.25) | 1.0010 | 1.2263 | 1.3709 | 3.6535 | 3.7795 | 3.8116 |
| (0.167, −0.25, 0) | 0.9995 | 1.2236 | 1.3707 | 3.6573 | 3.7860 | 3.8144 |
| (0.333, 0, −0.25) | 1.0200 | 1.2161 | 1.3707 | 3.6776 | 3.7473 | 3.8084 |
| (0.5, 0, 0.25) | 1.0058 | 1.2143 | 1.3706 | 3.6786 | 3.7408 | 3.8096 |
| (0.167, −0.25, −0.25) | 0.9997 | 1.2238 | 1.3704 | 3.6650 | 3.7863 | 3.8206 |
| (0.333, 0, 0) | 1.0028 | 1.2173 | 1.3704 | 3.6865 | 3.7409 | 3.8124 |
| (0.5, 0, 0) | 1.0031 | 1.2147 | 1.3697 | 3.6947 | 3.7358 | 3.8239 |
| (0.167, 0.25, 0.25) | 0.9994 | 1.2243 | 1.3696 | 3.6584 | 3.7671 | 3.8124 |
| (0.167, 0.25, 0.5) | 0.9998 | 1.2231 | 1.3696 | 3.6499 | 3.7554 | 3.8080 |
| (0.333, −0.25, 0.5) | 0.9992 | 1.2192 | 1.3696 | 3.6588 | 3.7574 | 3.8405 |
| (0, 0.5, 0) | 1.0007 | 1.2268 | 1.3694 | 3.6423 | 3.7790 | 3.8348 |
| (0.167, 0.25, 0) | 0.9999 | 1.2227 | 1.3694 | 3.6594 | 3.7707 | 3.8257 |
| (0.167, 0.25, −0.25) | 1.0009 | 1.2218 | 1.3694 | 3.6497 | 3.7591 | 3.8186 |
| (0.333, −0.25, 0.25) | 0.9979 | 1.2184 | 1.3694 | 3.6530 | 3.7625 | 3.8324 |
| (0, 0.5, 0.25) | 1.0008 | 1.2276 | 1.3693 | 3.6441 | 3.7789 | 3.8469 |
| (0, 0.5, 0.5) | 1.0009 | 1.2283 | 1.3692 | 3.6466 | 3.7776 | 3.8563 |
| (0.333, −0.25, −0.25) | 0.9974 | 1.2192 | 1.3689 | 3.6824 | 3.7747 | 3.8366 |
| (0.333, −0.25, 0) | 0.9970 | 1.2187 | 1.3687 | 3.6753 | 3.7841 | 3.8300 |
| (0.5, 0.25, 0.5) | 0.9968 | 1.2170 | 1.3683 | 3.6672 | 3.7537 | 3.8380 |
| (0.167, 0.5, 0.25) | 0.9995 | 1.2257 | 1.3682 | 3.6459 | 3.7688 | 3.8441 |
| (0.333, 0.25, 0.5) | 0.9972 | 1.2190 | 1.3682 | 3.6620 | 3.7516 | 3.8244 |
| (0.167, 0.5, 0.5) | 0.9995 | 1.2263 | 1.3681 | 3.6532 | 3.7710 | 3.8562 |
| (0.167, 0.5, −0.25) | 0.9993 | 1.2252 | 1.3681 | 3.6566 | 3.7833 | 3.8523 |
| (0.167, 0.5, 0) | 0.9993 | 1.2245 | 1.3680 | 3.6500 | 3.7792 | 3.8375 |
| (0.333, 0.25, 0.25) | 0.9976 | 1.2195 | 1.3679 | 3.6745 | 3.7599 | 3.8265 |
| (0.5, 0.25, 0.25) | 0.9968 | 1.2169 | 1.3677 | 3.6870 | 3.7622 | 3.8403 |
| (0.5, 0.25, −0.25) | 0.9968 | 1.2156 | 1.3676 | 3.6690 | 3.7633 | 3.8295 |
| (0.333, 0.25, −0.25) | 0.9993 | 1.2174 | 1.3675 | 3.6665 | 3.7605 | 3.8321 |
| (0.333, 0.25, 0) | 0.9980 | 1.2177 | 1.3673 | 3.6801 | 3.7771 | 3.8317 |
| (0.5, 0.25, 0) | 0.9967 | 1.2155 | 1.3671 | 3.6888 | 3.7821 | 3.8351 |
| (0.333, 0.5, 0.5) | 0.9975 | 1.2222 | 1.3660 | 3.6672 | 3.7621 | 3.8584 |
| (0.333, 0.5, 0.25) | 0.9973 | 1.2210 | 1.3658 | 3.6618 | 3.7671 | 3.8452 |
| (0.333, 0.5, −0.25) | 0.9971 | 1.2207 | 1.3657 | 3.6728 | 3.7792 | 3.8520 |
| (0.333, 0.5, 0) | 0.9970 | 1.2196 | 1.3655 | 3.6685 | 3.7825 | 3.8373 |
| (0.5, 0.5, 0.5) | 0.9968 | 1.2199 | 1.3650 | 3.6747 | 3.7595 | 3.8607 |
| (0.5, 0.5, 0.25) | 0.9963 | 1.2184 | 1.3646 | 3.6764 | 3.7731 | 3.8473 |
| (0.5, 0.5, 0) | 0.9961 | 1.2171 | 1.3643 | 3.6799 | 3.7855 | 3.8329 |

BoltzTraP2 returned 1.3731 eV for the valence band's top and 3.6356 eV for the conduction band's bottom. Their difference is a gap of 2.263 eV, against 1.493 eV in the run that relaxed the cell, which had rVV10 and other settings, and no Hubbard term. The gap is left as it is, with no hybrid's correction.

A series can swing between its points, so 32 further k-points beside the edges were calculated and kept out of the fit:

| k | V1 calculated | V1 fitted | C1 calculated | C1 fitted |
| --- | --- | --- | --- | --- |
| (−0.007, 0.007, −0.018) | 1.3730 | 1.3730 | 3.6607 | 3.6607 |
| (0.019, −0.039, −0.013) | 1.3729 | 1.3729 | 3.6607 | 3.6607 |
| (−0.047, −0.024, 0.048) | 1.3728 | 1.3728 | 3.6610 | 3.6609 |
| (0.038, −0.102, 0.088) | 1.3728 | 1.3728 | 3.6537 | 3.6537 |
| (−0.007, 0.007, 0.232) | 1.3728 | 1.3729 | 3.6507 | 3.6507 |
| (0.019, −0.039, 0.237) | 1.3730 | 1.3730 | 3.6468 | 3.6469 |
| (−0.047, −0.024, 0.298) | 1.3726 | 1.3726 | 3.6456 | 3.6457 |
| (0.038, −0.102, 0.338) | 1.3728 | 1.3728 | 3.6370 | 3.6372 |
| (−0.007, 0.007, 0.482) | 1.3728 | 1.3728 | 3.6363 | 3.6363 |
| (0.019, −0.039, 0.487) | 1.3728 | 1.3728 | 3.6362 | 3.6362 |
| (−0.047, −0.024, −0.452) | 1.3728 | 1.3728 | 3.6373 | 3.6373 |
| (0.038, −0.102, −0.412) | 1.3724 | 1.3724 | 3.6429 | 3.6429 |
| (−0.007, 0.257, −0.268) | 1.3713 | 1.3713 | 3.6374 | 3.6374 |
| (0.019, 0.211, −0.263) | 1.3716 | 1.3716 | 3.6388 | 3.6388 |
| (−0.047, 0.226, −0.202) | 1.3718 | 1.3718 | 3.6391 | 3.6391 |
| (0.038, 0.148, −0.162) | 1.3721 | 1.3721 | 3.6477 | 3.6477 |
| (−0.007, −0.493, −0.018) | 1.3694 | 1.3694 | 3.6424 | 3.6423 |
| (0.019, 0.461, −0.013) | 1.3694 | 1.3694 | 3.6425 | 3.6425 |
| (−0.047, 0.476, 0.048) | 1.3693 | 1.3693 | 3.6439 | 3.6438 |
| (0.038, 0.398, 0.088) | 1.3695 | 1.3695 | 3.6454 | 3.6454 |
| (0.159, 0.007, 0.232) | 1.3727 | 1.3727 | 3.6521 | 3.6521 |
| (0.185, −0.039, 0.237) | 1.3727 | 1.3727 | 3.6497 | 3.6498 |
| (0.12, −0.024, 0.298) | 1.3730 | 1.3730 | 3.6434 | 3.6434 |
| (0.205, −0.102, 0.338) | 1.3726 | 1.3726 | 3.6410 | 3.6412 |
| (0.159, 0.007, 0.482) | 1.3725 | 1.3725 | 3.6408 | 3.6407 |
| (0.185, −0.039, 0.487) | 1.3725 | 1.3726 | 3.6420 | 3.6421 |
| (0.12, −0.024, −0.452) | 1.3725 | 1.3726 | 3.6410 | 3.6410 |
| (0.205, −0.102, −0.412) | 1.3720 | 1.3720 | 3.6523 | 3.6526 |
| (0.159, −0.243, 0.232) | 1.3714 | 1.3713 | 3.6394 | 3.6395 |
| (0.185, −0.289, 0.237) | 1.3705 | 1.3705 | 3.6404 | 3.6404 |
| (0.12, −0.274, 0.298) | 1.3712 | 1.3711 | 3.6366 | 3.6366 |
| (0.205, −0.352, 0.338) | 1.3693 | 1.3694 | 3.6429 | 3.6430 |

Over all the bands, weighted by how near each level is to its edge, the root mean square miss is 0.7 meV. The series overshoots the calculated edges by 1 meV at most.

### Valleys and band edges

A valley is a minimum of a band's distance from the gap. Minima with a barrier of under 15 meV between them count as one valley, which is placed at a point of symmetry if it holds one, and its depth is that of its lowest point. These lie within 0.3 eV of their edge. Copies are those that symmetry makes, less any that are joined in that way, and more copies or bands hold more carriers at the same energy. Each band here holds one electron to a cell, since the two spins are counted apart.

| Carriers | k | Depth (eV) | Copies | Bands |
| --- | --- | --- | --- | --- |
| holes | (0, 0, 0) | 0.000 | 1 | 1 |
| holes | (0, 0.5, 0.5) | 0.145 | 1 | 1 |
| electrons | (0, 0, 0.5) | 0.000 | 1 | 1 |
| electrons | (0.5, 0, 0) | 0.099 | 1 | 1 |
| electrons | (0, 0, 0.5) | 0.132 | 1 | 1 |
| electrons | (0.5, 0, 0.5) | 0.189 | 1 | 1 |
| electrons | (0, 0, 0.5) | 0.272 | 1 | 1 |

The highest valence band is 0.01 eV wide among the calculated points, and the lowest conduction band 0.06 eV.

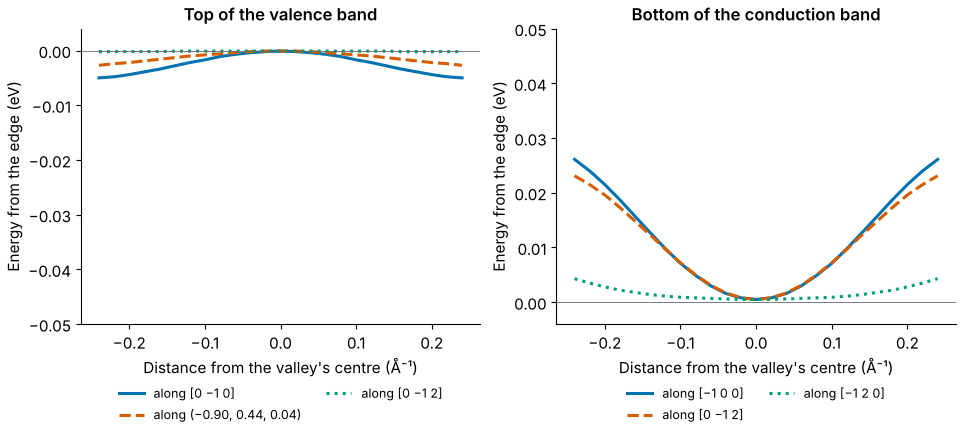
The interpolated bands of Cs16ScGaFeCoH28 (F2) near each edge, in r²SCAN+U, along the three principal axes of that side's conductivity. Thick lines are the band at the edge, and thin ones any of the next three that come into view. The two panels have their own scales.

The band at the holes' edge, in eV from that edge, through k = (0, 0, 0):

| Distance (Å⁻¹) | Along [0 −1 0] | Along (−0.90, 0.44, 0.04) | Along [0 −1 2] |
| --- | --- | --- | --- |
| −0.24 | −0.0050 | −0.0027 | −0.0002 |
| −0.22 | −0.0048 | −0.0024 | −0.0002 |
| −0.20 | −0.0044 | −0.0022 | −0.0002 |
| −0.18 | −0.0039 | −0.0019 | −0.0002 |
| −0.16 | −0.0034 | −0.0016 | −0.0002 |
| −0.14 | −0.0028 | −0.0013 | −0.0001 |
| −0.12 | −0.0022 | −0.0010 | −0.0001 |
| −0.10 | −0.0017 | −0.0008 | −0.0001 |
| −0.08 | −0.0011 | −0.0006 | −0.0001 |
| −0.06 | −0.0007 | −0.0004 | −0.0001 |
| −0.04 | −0.0004 | −0.0002 | −0.0001 |
| −0.02 | −0.0002 | −0.0001 | −0.0001 |
| 0.00 | −0.0001 | −0.0001 | −0.0001 |
| 0.02 | −0.0002 | −0.0001 | −0.0001 |
| 0.04 | −0.0004 | −0.0002 | −0.0001 |
| 0.06 | −0.0007 | −0.0004 | −0.0001 |
| 0.08 | −0.0011 | −0.0006 | −0.0001 |
| 0.10 | −0.0017 | −0.0008 | −0.0001 |
| 0.12 | −0.0022 | −0.0010 | −0.0001 |
| 0.14 | −0.0028 | −0.0013 | −0.0001 |
| 0.16 | −0.0034 | −0.0016 | −0.0002 |
| 0.18 | −0.0039 | −0.0019 | −0.0002 |
| 0.20 | −0.0044 | −0.0022 | −0.0002 |
| 0.22 | −0.0048 | −0.0024 | −0.0002 |
| 0.24 | −0.0050 | −0.0027 | −0.0002 |

Its rise is its mean move away from the gap at ±0.04 Å⁻¹, and a parabola has m/mₑ = 3.81 eV Å² × k² over that rise. These masses are the fitted series' at this one point, and the next section's average over all the warm carriers. A rise that is smaller than the fit's miss of 0.7 meV gives only a rough one.

| Along | Rise (meV) | Mass (mₑ) |
| --- | --- | --- |
| [0 −1 0] | 0.30 | 20 |
| (−0.90, 0.44, 0.04) | 0.10 | flat |
| [0 −1 2] | 0.00 | flat |

The band at the electrons' edge, in eV from that edge, through k = (0, 0, 0.5):

| Distance (Å⁻¹) | Along [−1 0 0] | Along [0 −1 2] | Along [−1 2 0] |
| --- | --- | --- | --- |
| −0.24 | 0.0261 | 0.0231 | 0.0043 |
| −0.22 | 0.0240 | 0.0215 | 0.0035 |
| −0.20 | 0.0215 | 0.0196 | 0.0028 |
| −0.18 | 0.0187 | 0.0173 | 0.0022 |
| −0.16 | 0.0157 | 0.0148 | 0.0018 |
| −0.14 | 0.0127 | 0.0123 | 0.0014 |
| −0.12 | 0.0098 | 0.0097 | 0.0011 |
| −0.10 | 0.0071 | 0.0072 | 0.0009 |
| −0.08 | 0.0049 | 0.0050 | 0.0008 |
| −0.06 | 0.0030 | 0.0031 | 0.0007 |
| −0.04 | 0.0016 | 0.0017 | 0.0006 |
| −0.02 | 0.0008 | 0.0008 | 0.0005 |
| 0.00 | 0.0005 | 0.0005 | 0.0005 |
| 0.02 | 0.0008 | 0.0008 | 0.0005 |
| 0.04 | 0.0016 | 0.0017 | 0.0006 |
| 0.06 | 0.0030 | 0.0031 | 0.0007 |
| 0.08 | 0.0049 | 0.0050 | 0.0008 |
| 0.10 | 0.0071 | 0.0072 | 0.0009 |
| 0.12 | 0.0098 | 0.0097 | 0.0011 |
| 0.14 | 0.0127 | 0.0123 | 0.0014 |
| 0.16 | 0.0157 | 0.0148 | 0.0018 |
| 0.18 | 0.0187 | 0.0173 | 0.0022 |
| 0.20 | 0.0215 | 0.0196 | 0.0028 |
| 0.22 | 0.0240 | 0.0215 | 0.0035 |
| 0.24 | 0.0261 | 0.0231 | 0.0043 |

Its rises and masses are found in the same way.

| Along | Rise (meV) | Mass (mₑ) |
| --- | --- | --- |
| [−1 0 0] | 1.10 | 5.5 |
| [0 −1 2] | 1.20 | 5.1 |
| [−1 2 0] | 0.10 | flat |

### Effective masses

The mass that counts for conduction averages over every valley and band that the carriers occupy. With one time τ between collisions, σ = ne²τ/m, so the calculated σ/τ and n give the tensor 1/m without any knowledge of τ.

For holes at 300 K, BoltzTraP2 returned these densities and conductivities, with σ/τ in 10¹⁶ S/(m s):

| Fermi level into the band (eV) | Holes per cm³ | xx | xy | xz | yy | yz | zz |
| --- | --- | --- | --- | --- | --- | --- | --- |
| −0.290 | 1.04×10¹⁶ | 0.0000 | 0.0000 | 0.0000 | 0.0001 | 0.0000 | 0.0000 |
| −0.270 | 2.25×10¹⁶ | 0.0001 | 0.0000 | 0.0000 | 0.0001 | 0.0000 | 0.0000 |
| −0.250 | 4.87×10¹⁶ | 0.0001 | 0.0001 | 0.0000 | 0.0002 | 0.0000 | 0.0000 |
| −0.230 | 1.06×10¹⁷ | 0.0003 | 0.0002 | 0.0000 | 0.0005 | 0.0000 | 0.0000 |
| −0.210 | 2.29×10¹⁷ | 0.0007 | 0.0003 | 0.0000 | 0.0012 | 0.0000 | 0.0000 |
| −0.190 | 4.96×10¹⁷ | 0.0014 | 0.0007 | 0.0000 | 0.0025 | 0.0000 | 0.0001 |
| −0.170 | 1.07×10¹⁸ | 0.0031 | 0.0016 | 0.0000 | 0.0055 | 0.0001 | 0.0002 |
| −0.150 | 2.33×10¹⁸ | 0.0067 | 0.0034 | −0.0001 | 0.0119 | 0.0002 | 0.0004 |
| −0.130 | 5.03×10¹⁸ | 0.0144 | 0.0073 | −0.0002 | 0.0256 | 0.0004 | 0.0009 |
| −0.110 | 1.08×10¹⁹ | 0.0308 | 0.0155 | −0.0005 | 0.0548 | 0.0008 | 0.0018 |
| −0.090 | 2.31×10¹⁹ | 0.0650 | 0.0328 | −0.0010 | 0.1155 | 0.0017 | 0.0039 |
| −0.070 | 4.87×10¹⁹ | 0.1330 | 0.0668 | −0.0020 | 0.2360 | 0.0036 | 0.0080 |
| −0.050 | 9.92×10¹⁹ | 0.2556 | 0.1278 | −0.0039 | 0.4528 | 0.0068 | 0.0152 |

Between those rows, the 1.0×10¹⁷ holes per cm³ of a net doping of 10¹⁷ have this σ/τ, in the same unit:

```
    0.000288     0.000145    -0.000004
    0.000145     0.000512     0.000008
   -0.000004     0.000008     0.000017
```

Dividing by ne²/mₑ = 0.2818, also in that unit, gives 1/m in 1/mₑ:

```
    0.00102     0.00052    -0.00002
    0.00052     0.00182     0.00003
   -0.00002     0.00003     0.00006
```

Its principal masses are over 30 along [0 1 0], over 30 along (0.90, −0.44, −0.04) and over 30 along [0 −1 2]. The conductivity mass of grains side by side is their harmonic mean, 1030 mₑ, which says only that the band is flat and its carriers are localised. The Fermi level lies 0.231 eV from the edge, inside the gap, where one parabolic band of free electrons would hold 3.25×10¹⁵ per cm³. The density-of-states mass is therefore (1.00×10¹⁷/3.25×10¹⁵)^(2/3) = 9.82 mₑ.

With four different tenths of the k-points left out of the fit, though never the two at the edges, the conductivity mass is 1035, 1046, 1037 and 1036. Its largest change, 12 mₑ, is taken as the error from the sampling.

For electrons at 300 K, BoltzTraP2 returned these densities and conductivities, with σ/τ in 10¹⁶ S/(m s):

| Fermi level into the band (eV) | Electrons per cm³ | xx | xy | xz | yy | yz | zz |
| --- | --- | --- | --- | --- | --- | --- | --- |
| −0.273 | 1.01×10¹⁶ | 0.0017 | 0.0001 | 0.0000 | 0.0004 | −0.0001 | 0.0010 |
| −0.253 | 2.20×10¹⁶ | 0.0037 | 0.0002 | 0.0000 | 0.0009 | −0.0001 | 0.0021 |
| −0.233 | 4.77×10¹⁶ | 0.0080 | 0.0005 | 0.0000 | 0.0019 | −0.0003 | 0.0047 |
| −0.213 | 1.03×10¹⁷ | 0.0173 | 0.0010 | 0.0001 | 0.0041 | −0.0006 | 0.0101 |
| −0.193 | 2.24×10¹⁷ | 0.0376 | 0.0022 | 0.0002 | 0.0088 | −0.0013 | 0.0219 |
| −0.173 | 4.85×10¹⁷ | 0.0814 | 0.0047 | 0.0003 | 0.0191 | −0.0028 | 0.0474 |
| −0.153 | 1.05×10¹⁸ | 0.1763 | 0.0102 | 0.0007 | 0.0413 | −0.0061 | 0.1026 |
| −0.133 | 2.27×10¹⁸ | 0.3810 | 0.0220 | 0.0015 | 0.0892 | −0.0132 | 0.2217 |
| −0.113 | 4.91×10¹⁸ | 0.8209 | 0.0475 | 0.0031 | 0.1925 | −0.0282 | 0.4777 |
| −0.093 | 1.06×10¹⁹ | 1.7562 | 0.1017 | 0.0060 | 0.4130 | −0.0599 | 1.0217 |
| −0.073 | 2.25×10¹⁹ | 3.7021 | 0.2145 | 0.0101 | 0.8759 | −0.1236 | 2.1526 |
| −0.053 | 4.72×10¹⁹ | 7.5684 | 0.4398 | 0.0098 | 1.8142 | −0.2419 | 4.3964 |
| −0.033 | 9.54×10¹⁹ | 14.5651 | 0.8565 | −0.0228 | 3.5938 | −0.4253 | 8.4504 |

Between those rows, the 1.0×10¹⁷ electrons per cm³ of a net doping of 10¹⁷ have this σ/τ, in the same unit:

```
    0.016792     0.000972     0.000068
    0.000972     0.003929    -0.000583
    0.000068    -0.000583     0.009773
```

Dividing by ne²/mₑ = 0.2818, also in that unit, gives 1/m in 1/mₑ:

```
    0.05959     0.00345     0.00024
    0.00345     0.01394    -0.00207
    0.00024    -0.00207     0.03468
```

Its principal masses are 17 along [1 0 0], 29 along [0 −1 2] and over 30 along [−1 2 0]. The conductivity mass of grains side by side is their harmonic mean, 27.7 mₑ. The Fermi level lies 0.213 eV from the edge, inside the gap, where one parabolic band of free electrons would hold 6.54×10¹⁵ per cm³. The density-of-states mass is therefore (1.00×10¹⁷/6.54×10¹⁵)^(2/3) = 6.16 mₑ.

With four different tenths of the k-points left out of the fit, though never the two at the edges, the conductivity mass is 27.67, 27.88, 27.67 and 27.90. Its largest change, 0.17 mₑ, is taken as the error from the sampling. BoltzTraP2's four fits and sums, for both carriers, took 15 s on 4 CPUs (AMD EPYC).

Hotter carriers reach further from the edge, where a band is no longer a parabola and other valleys begin:

| Carriers | T (K) | Lightest | Middle | Heaviest | Conductivity mass | Density-of-states mass |
| --- | --- | --- | --- | --- | --- | --- |
| holes | 300 | over 30 | over 30 | over 30 | over 30 | 9.82 |
| holes | 600 | over 30 | over 30 | over 30 | over 30 | 5.34 |
| holes | 900 | over 30 | over 30 | over 30 | over 30 | 3.91 |
| electrons | 300 | 16.7 | 28.7 | over 30 | 27.7 | 6.16 |
| electrons | 600 | 26.5 | over 30 | over 30 | over 30 | 4.50 |
| electrons | 900 | 21.7 | over 30 | over 30 | over 30 | 3.82 |

### The undoped crystal

A band holds carriers as N = 2(m kT/2πħ²)^(3/2) levels at its edge would, with m the density-of-states mass above. Heat then excites nᵢ = √(N_c N_v) exp(−E_g/2kT) of each kind. The gap is 2.263 eV, as these bands have it, and is kept at its value for atoms at rest.

| T (K) | N_c (per cm³) | N_v (per cm³) | E_g/2kT | nᵢ (per cm³) | Fermi level above the valence top (eV) |
| --- | --- | --- | --- | --- | --- |
| 300 | 3.84×10²⁰ | 7.72×10²⁰ | 43.76 | 53.9 | 1.140 |
| 600 | 6.78×10²⁰ | 8.75×10²⁰ | 21.88 | 2.42×10¹¹ | 1.138 |
| 900 | 9.75×10²⁰ | 1.01×10²¹ | 14.59 | 4.58×10¹⁴ | 1.133 |

### Limits

A mass's error bar is its largest change when a tenth of the k-points is left out of the fit. That covers the sampling alone, and not the functional or the model. The cell of F2-1 in which the permittivities were calculated couldn't be matched to this one, so they aren't used, and this cell may not be a minimum in that calculation's method. Any open shell's filling is the one in which the run settled, and wasn't compared with others. No Boltzmann mobility is given. Moments that heat has disordered would scatter the carriers and change their bands, which this calculation leaves out. Whether the crystal can be doped is a question for its defects.

## The gap against temperature of Cs16ScGaFeCoH28 in polymorph F2

Structure: F2-1 (P1), 48 atoms, which stands for 64% of the polymorph's weight at 300 K; these results are for that ordering alone
Spins: parallel (Fe↑), held fully ordered at every temperature; U − J: Fe 1.5 eV, from the calculation of the Hubbard U

Atoms move even at 0 K, and that moves the band edges. The shift is found here by freezing the motion. In a supercell every phonon is given its root mean square amplitude at a temperature, with a random sign, and DFT gives the levels of that one arrangement. Each pattern of signs is calculated forward and reversed, which cancels every term that is odd in the displacements, and several patterns show how much is left of the cross terms between modes. The same signs serve at every temperature. Freezing the atoms is sound between levels that lie far more than a phonon's energy apart, and is rough for closer ones.

The levels are from VASP with r²SCAN+rVV10+U at a cutoff of 500 eV. The density is summed at the one wave vector (¼, ¼, ¼) of the supercell, which can split degenerate levels a little, and the wave vectors of the band edges are added with no weight. The weighted point alone sets the Fermi level, so the occupations that VASP prints at the others mean nothing, and the edges are found by counting bands. Only differences from the same supercell at rest are used. A single edge's shift is measured from the cell's mean electrostatic potential, and only the gap's is free of that reference.

### The magnetic state

The crystal's own cell was first run in r²SCAN+rVV10+U with its moment free, at 600 eV and on a 3×3×2 mesh. VASP's last line, and its levels at the edges, were:

```
   1 F= -.58150709E+03 E0= -.58150709E+03  d E =-.116618E-66  mag=     1.0000
 spin component 2
 k-point     1 :       0.0000    0.0000    0.0000
  band No.  band energies     occupation
    113       1.2023      1.00000
    114       1.3510      1.00000
    115       3.6117      0.00000
    116       3.7896      0.00000
 spin component 2
 k-point     6 :       0.0000    0.0000    0.5000
  band No.  band energies     occupation
    113       1.1995      1.00000
    114       1.3509      1.00000
    115       3.5822      0.00000
    116       3.7795      0.00000
```

The moments within the atoms' spheres, in μB, are +0.89 on Fe, and the gap is 2.231 eV. Every supercell is held at this cell's net moment, 1 μB for each cell in it, and takes these edges' wave vectors. The supercells' energies can't be compared with this one, as their cutoff and wave vectors differ.

### The supercells and their phonons

A displaced supercell samples only the phonons whose waves fit it, so it should be wide in every direction. Among the multiples of the cell of its size, the roundest was taken, and a smaller one to show how much the size matters.

| Supercell | Atoms | Rows, in the cell's vectors | Lengths (Å) | Volume (Å³) |
| --- | --- | --- | --- | --- |
| Main | 96 | 0 −1 1; −1 1 0; −1 0 −1 | 12.10, 12.42, 16.99 | 2254 |
| Small | 48 | 1 0 0; 0 1 0; 0 0 1 | 9.90, 11.52, 11.87 | 1127 |

The phonons come from PET-MAD, a potential learned from r²SCAN, which is the one meant here unless another is named, by displacements of 0.02 Å at DFT's lattice. Its atoms were first relaxed, and moved by at most 0.210 Å. The modes are then laid on DFT's own positions. All of that took 200 s of wall time on 16 virtual x86-64 CPUs (AMD EPYC), loading included. The main supercell has 285 modes besides the translations, of which 1 lie under 0.25 THz or are imaginary and are given no amplitude. Their frequencies in THz are:

```
0.22 0.31 0.57 0.67 0.67 0.71 0.73 0.75 0.84 0.87 0.89 0.91 0.94 0.94 0.96 0.99
1.01 1.02 1.02 1.06 1.09 1.10 1.12 1.13 1.14 1.15 1.17 1.20 1.21 1.23 1.24 1.27
1.29 1.30 1.32 1.32 1.34 1.36 1.37 1.39 1.42 1.43 1.45 1.46 1.46 1.46 1.47 1.51
1.53 1.56 1.58 1.59 1.61 1.61 1.63 1.64 1.66 1.68 1.69 1.74 1.74 1.75 1.78 1.79
1.80 1.82 1.83 1.85 1.87 1.88 1.90 1.91 1.93 1.93 1.94 1.99 1.99 2.00 2.05 2.05
2.06 2.07 2.10 2.11 2.13 2.14 2.17 2.20 2.22 2.24 2.28 2.30 2.32 2.37 2.44 2.47
2.49 2.73 2.75 2.90 3.08 3.53 3.54 3.74 3.81 3.95 3.98 4.25 4.30 4.89 5.01 5.47
5.48 5.72 5.72 6.88 6.92 7.47 7.48 7.92 8.05 8.14 8.17 8.57 8.58 8.96 8.98 9.21
9.44 10.10 10.26 10.46 10.99 10.99 11.05 11.31 11.32 11.71 11.86 12.30 12.42 12.67 12.84 12.95
13.03 13.61 13.64 13.72 13.78 14.04 14.05 14.52 14.59 14.70 14.71 14.85 14.87 15.20 15.24 15.41
15.45 15.74 15.78 15.96 16.02 16.06 16.10 16.34 16.36 16.56 16.73 16.92 16.98 17.29 17.42 17.47
17.64 18.10 18.23 18.28 18.30 18.50 18.55 18.64 18.76 18.87 18.95 19.18 19.24 19.43 19.48 19.55
19.66 19.79 20.03 20.10 20.46 20.52 20.58 20.72 20.73 20.90 20.98 21.08 21.09 21.14 21.29 21.60
21.67 21.73 21.79 21.84 21.86 22.27 22.27 22.36 22.44 22.64 22.69 22.82 22.85 22.92 23.00 23.16
23.22 23.42 23.61 23.72 23.74 23.78 23.79 24.06 24.07 24.40 24.40 24.96 24.97 25.05 25.07 25.72
25.73 26.84 26.85 27.73 27.75 29.19 29.20 29.35 29.39 32.74 32.79 35.99 36.03 42.36 42.60 43.60
43.64 45.56 46.02 46.93 47.02 47.43 47.43 47.65 47.66 49.18 49.31 49.77 49.78 50.96 51.03 52.64
53.02 53.88 53.88 54.20 54.23 54.46 54.52 55.08 55.10 56.31 56.33 56.38 56.46
```

A mode of angular frequency ω has the mean square amplitude σ² = (ħ/2ω) coth(ħω/2kT), in coordinates weighted by the square root of the mass. Summed over the modes, that gives each element's root mean square displacement along one axis, in pm:

| T (K) | H | Sc | Fe | Co | Ga | Cs |
| --- | --- | --- | --- | --- | --- | --- |
| 0 | 17.0 | 4.9 | 4.8 | 4.9 | 6.1 | 5.2 |
| 75 | 18.2 | 6.2 | 6.1 | 6.3 | 10.1 | 9.1 |
| 150 | 20.0 | 7.9 | 7.9 | 8.3 | 13.9 | 12.7 |
| 300 | 24.0 | 10.8 | 10.9 | 11.5 | 19.5 | 17.8 |
| 600 | 31.5 | 15.1 | 15.3 | 16.1 | 27.5 | 25.1 |

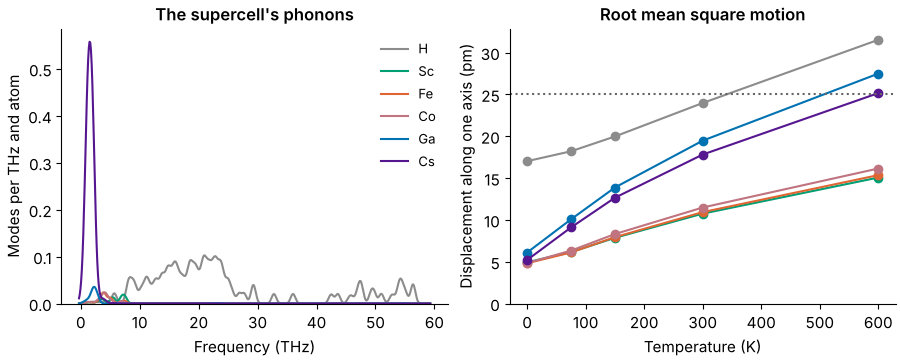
The phonons from which the supercell of 96 atoms is displaced, divided among the elements by their shares of each mode's kinetic energy (left), and each element's harmonic motion (right). Temperatures at which any element passes the dotted line aren't used.

Harmonic motion is taken as a guide only up to 25 pm, and the supercells are displaced as at 0, 150 and 300 K.

### The main supercell, of 96 atoms

At rest its 458 electrons fill 230 and 228 bands in the two spins. VASP's settings, its cycles and its levels round the gap were:

```
ENCUT = 500
EDIFF = 2.88e-05
NBANDS = 317
ISMEAR = 0
SIGMA = 0.02
ISPIN = 2
NUPDOWN = 2
LDAU = True
LDAUL = -1 -1 2 -1 -1 -1
LDAUU = 0.0 0.0 1.5 0.0 0.0 0.0
METAGGA = R2SCAN
LUSE_VDW = True
BPARAM = 11.95
CPARAM = 0.0093
ISYM = -1
```

```
       N       E                     dE             d eps       ncg     rms          rms(c)
DAV:   1     0.552737009977E+04    0.55274E+04   -0.15977E+05  4320   0.127E+03
DAV:   2     0.157436895243E+03   -0.53699E+04   -0.50196E+04  6360   0.621E+02
DAV:   3    -0.114008501044E+04   -0.12975E+04   -0.12421E+04  7800   0.340E+02
DAV:   4    -0.131655196840E+04   -0.17647E+03   -0.17360E+03  7920   0.148E+02
DAV:   5    -0.133263560218E+04   -0.16084E+02   -0.15854E+02  7800   0.501E+01
DAV:   6    -0.133468477273E+04   -0.20492E+01   -0.20168E+01  7920   0.171E+01    0.648E+01
DAV:   7    -0.119016322314E+04    0.14452E+03   -0.21934E+02  7065   0.100E+02    0.423E+01
DAV:   8    -0.117798919354E+04    0.12174E+02   -0.55827E+01  7755   0.634E+01    0.343E+01
DAV:   9    -0.116451576749E+04    0.13473E+02   -0.34219E+01  7080   0.269E+01    0.233E+01
DAV:  10    -0.116250166875E+04    0.20141E+01   -0.29286E+01  7410   0.174E+01    0.152E+01
DAV:  11    -0.116267255686E+04   -0.17089E+00   -0.30407E+00  7710   0.792E+00    0.125E+01
DAV:  12    -0.116271830086E+04   -0.45744E-01   -0.22056E+00  7080   0.760E+00    0.398E+00
DAV:  13    -0.116265539219E+04    0.62909E-01   -0.73132E-01  7290   0.407E+00    0.260E+00
DAV:  14    -0.116262340717E+04    0.31985E-01   -0.15746E-01  7650   0.164E+00    0.152E+00
DAV:  15    -0.116262391610E+04   -0.50893E-03   -0.47316E-02  7605   0.765E-01    0.145E+00
DAV:  16    -0.116262627936E+04   -0.23633E-02   -0.98056E-03  7500   0.440E-01    0.129E+00
DAV:  17    -0.116262953920E+04   -0.32598E-02   -0.29773E-02  6480   0.803E-01    0.721E-01
DAV:  18    -0.116262656277E+04    0.29764E-02   -0.10515E-02  7605   0.600E-01    0.197E-01
DAV:  19    -0.116262675000E+04   -0.18723E-03   -0.26948E-03  7575   0.129E-01    0.197E-01
DAV:  20    -0.116262681644E+04   -0.66446E-04   -0.70866E-04  6915   0.122E-01    0.190E-01
DAV:  21    -0.116262702187E+04   -0.20542E-03   -0.20713E-03  6705   0.206E-01    0.139E-01
DAV:  22    -0.116262716005E+04   -0.13819E-03   -0.94783E-04  7185   0.104E-01    0.937E-02
DAV:  23    -0.116262727208E+04   -0.11203E-03   -0.60809E-04  5430   0.910E-02    0.102E-01
DAV:  24    -0.116262743833E+04   -0.16625E-03   -0.59499E-04  5070   0.795E-02    0.623E-02
DAV:  25    -0.116262764573E+04   -0.20740E-03   -0.12538E-03  5400   0.122E-01    0.551E-02
DAV:  26    -0.116262793202E+04   -0.28629E-03   -0.24924E-03  5535   0.146E-01    0.559E-02
DAV:  27    -0.116262818687E+04   -0.25485E-03   -0.24312E-03  5565   0.155E-01    0.640E-02
DAV:  28    -0.116262843725E+04   -0.25038E-03   -0.38286E-03  5580   0.175E-01    0.712E-02
DAV:  29    -0.116262865633E+04   -0.21909E-03   -0.53262E-03  5640   0.203E-01    0.622E-02
DAV:  30    -0.116262880149E+04   -0.14516E-03   -0.91715E-03  5925   0.254E-01    0.441E-02
DAV:  31    -0.116262894417E+04   -0.14268E-03   -0.63911E-03  5625   0.215E-01    0.372E-02
DAV:  32    -0.116262906744E+04   -0.12326E-03   -0.74055E-04  5250   0.869E-02    0.268E-02
DAV:  33    -0.116262909853E+04   -0.31096E-04   -0.65777E-05  4380   0.399E-02    0.220E-02
DAV:  34    -0.116262909284E+04    0.56885E-05   -0.12906E-04  3945   0.544E-02
   1 F= -.11626291E+04 E0= -.11626291E+04  d E =-.185185E-17  mag=     2.0000
```

```
 spin component 2
 k-point     2 :       0.0000    0.0000    0.0000
  band No.  band energies     occupation
    223       0.9675      1.00000
    224       0.9756      1.00000
    225       1.1933      1.00000
    226       1.1981      1.00000
    227       1.3383      1.00000
    228       1.3470      1.00000
    229       3.6175      0.00000
    230       3.6290      0.00000
    231       3.7914      0.00000
    232       3.8112      0.00000
    233       3.8906      0.00000
    234       3.9575      0.00000
 spin component 2
 k-point     3 :      -0.5000    0.0000   -0.5000
  band No.  band energies     occupation
    223       0.9733      1.00000
    224       1.0129      1.00000
    225       1.1903      1.00000
    226       1.1953      1.00000
    227       1.3376      1.00000
    228       1.3467      1.00000
    229       3.5873      0.00000
    230       3.6381      0.00000
    231       3.7787      0.00000
    232       3.7812      0.00000
    233       3.8550      0.00000
    234       3.9887      0.00000
```

In the supercell's zone the valence edge lies at Γ in spin 2, and the conduction edge at (−0.5, 0, −0.5) in spin 2. The gap at rest is 3.5873 − 1.3470 = 2.2403 eV, the energy is −1162.6291 eV, and the root mean square force 0.026 eV/Å.

Vibrations mix levels that are closer than a phonon's energy, which here reaches 233 meV. So each edge is followed as the mean of a group of levels, cut off at the widest spacing that starts within 100 meV of the edge and ends beyond 35 meV. That is the mean of 2 levels within 0.009 eV for the valence edge, at 1.3426 eV, and the mean of 2 levels within 0.051 eV for the conduction edge, at 3.6127 eV. Their separation at rest is 2.2701 eV, and its change is taken as the gap's shift.

#### Main supercell at 0 K

Pattern 1, forward: 84 cycles, energy −1158.2096 eV, root mean square force 0.509 eV/Å.

```
 spin component 2
 k-point     2 :       0.0000    0.0000    0.0000
  band No.  band energies     occupation
    223       1.1150      1.00000
    224       1.1440      1.00000
    225       1.4346      1.00000
    226       1.5063      1.00000
    227       1.5710      1.00000
    228       1.7517      1.00000
    229       3.4260      0.00000
    230       3.6415      0.00000
    231       3.7444      0.00000
    232       3.8059      0.00000
    233       3.8700      0.00000
    234       4.0491      0.00000
 spin component 2
 k-point     3 :      -0.5000    0.0000   -0.5000
  band No.  band energies     occupation
    223       1.1438      1.00000
    224       1.1581      1.00000
    225       1.4345      1.00000
    226       1.5057      1.00000
    227       1.5728      1.00000
    228       1.7481      1.00000
    229       3.4183      0.00000
    230       3.6362      0.00000
    231       3.7505      0.00000
    232       3.7966      0.00000
    233       3.8178      0.00000
    234       4.0586      0.00000
```

Pattern 1, reversed: 26 cycles, energy −1157.9173 eV, root mean square force 0.502 eV/Å.

```
 spin component 2
 k-point     2 :       0.0000    0.0000    0.0000
  band No.  band energies     occupation
    223       1.0579      1.00000
    224       1.0740      1.00000
    225       1.1246      1.00000
    226       1.1608      1.00000
    227       1.1962      1.00000
    228       1.2620      1.00000
    229       3.4062      0.00000
    230       3.5156      0.00000
    231       3.6239      0.00000
    232       3.7391      0.00000
    233       3.7898      0.00000
    234       3.8543      0.00000
 spin component 2
 k-point     3 :      -0.5000    0.0000   -0.5000
  band No.  band energies     occupation
    223       1.0623      1.00000
    224       1.0969      1.00000
    225       1.1423      1.00000
    226       1.1585      1.00000
    227       1.1977      1.00000
    228       1.2637      1.00000
    229       3.3829      0.00000
    230       3.5088      0.00000
    231       3.6155      0.00000
    232       3.7251      0.00000
    233       3.7729      0.00000
    234       3.8398      0.00000
```

Pattern 2, forward: 38 cycles, energy −1158.1028 eV, root mean square force 0.565 eV/Å.

```
 spin component 2
 k-point     2 :       0.0000    0.0000    0.0000
  band No.  band energies     occupation
    223       1.0945      1.00000
    224       1.1583      1.00000
    225       1.2261      1.00000
    226       1.2671      1.00000
    227       1.2879      1.00000
    228       1.4698      1.00000
    229       3.4645      0.00000
    230       3.6333      0.00000
    231       3.7744      0.00000
    232       3.8599      0.00000
    233       3.9116      0.00000
    234       4.0432      0.00000
 spin component 2
 k-point     3 :      -0.5000    0.0000   -0.5000
  band No.  band energies     occupation
    223       1.1146      1.00000
    224       1.1547      1.00000
    225       1.2266      1.00000
    226       1.2662      1.00000
    227       1.2849      1.00000
    228       1.4718      1.00000
    229       3.4519      0.00000
    230       3.6294      0.00000
    231       3.7613      0.00000
    232       3.8467      0.00000
    233       3.9080      0.00000
    234       4.0176      0.00000
```

Pattern 2, reversed: 29 cycles, energy −1157.6467 eV, root mean square force 0.522 eV/Å.

```
 spin component 2
 k-point     2 :       0.0000    0.0000    0.0000
  band No.  band energies     occupation
    223       0.9797      1.00000
    224       1.0060      1.00000
    225       1.1241      1.00000
    226       1.1978      1.00000
    227       1.2790      1.00000
    228       1.4754      1.00000
    229       3.3854      0.00000
    230       3.5358      0.00000
    231       3.5998      0.00000
    232       3.6368      0.00000
    233       3.7184      0.00000
    234       3.7639      0.00000
 spin component 2
 k-point     3 :      -0.5000    0.0000   -0.5000
  band No.  band energies     occupation
    223       0.9755      1.00000
    224       1.0678      1.00000
    225       1.1274      1.00000
    226       1.1969      1.00000
    227       1.2770      1.00000
    228       1.4758      1.00000
    229       3.3756      0.00000
    230       3.5428      0.00000
    231       3.5666      0.00000
    232       3.6246      0.00000
    233       3.7070      0.00000
    234       3.7966      0.00000
```

Pattern 3, forward: 32 cycles, energy −1157.9437 eV, root mean square force 0.582 eV/Å.

```
 spin component 2
 k-point     2 :       0.0000    0.0000    0.0000
  band No.  band energies     occupation
    223       1.0765      1.00000
    224       1.1006      1.00000
    225       1.1367      1.00000
    226       1.2208      1.00000
    227       1.3351      1.00000
    228       1.4906      1.00000
    229       3.3920      0.00000
    230       3.5607      0.00000
    231       3.6514      0.00000
    232       3.7204      0.00000
    233       3.7852      0.00000
    234       3.8634      0.00000
 spin component 2
 k-point     3 :      -0.5000    0.0000   -0.5000
  band No.  band energies     occupation
    223       1.0895      1.00000
    224       1.1255      1.00000
    225       1.1412      1.00000
    226       1.2187      1.00000
    227       1.3383      1.00000
    228       1.4911      1.00000
    229       3.3721      0.00000
    230       3.5473      0.00000
    231       3.6439      0.00000
    232       3.6904      0.00000
    233       3.7766      0.00000
    234       3.8818      0.00000
```

Pattern 3, reversed: 46 cycles, energy −1157.7787 eV, root mean square force 0.570 eV/Å.

```
 spin component 2
 k-point     2 :       0.0000    0.0000    0.0000
  band No.  band energies     occupation
    223       1.0024      1.00000
    224       1.0168      1.00000
    225       1.0731      1.00000
    226       1.2278      1.00000
    227       1.2892      1.00000
    228       1.3922      1.00000
    229       3.5206      0.00000
    230       3.5655      0.00000
    231       3.6596      0.00000
    232       3.8523      0.00000
    233       3.8723      0.00000
    234       3.8821      0.00000
 spin component 2
 k-point     3 :      -0.5000    0.0000   -0.5000
  band No.  band energies     occupation
    223       1.0122      1.00000
    224       1.0620      1.00000
    225       1.0703      1.00000
    226       1.2260      1.00000
    227       1.2893      1.00000
    228       1.3898      1.00000
    229       3.5075      0.00000
    230       3.5682      0.00000
    231       3.6465      0.00000
    232       3.8452      0.00000
    233       3.8608      0.00000
    234       3.8832      0.00000
```

| Pattern | Separation, forward (eV) | Reversed (eV) | Their mean (eV) | Less that at rest (meV) | Valence edge's shift (meV) | Conduction edge's shift (meV) |
| --- | --- | --- | --- | --- | --- | --- |
| 1 | 1.8659 | 2.2168 | 2.0413 | −228.7 | +102.6 | −126.1 |
| 2 | 2.1618 | 2.0820 | 2.1219 | −148.2 | +35.4 | −112.8 |
| 3 | 2.0469 | 2.1971 | 2.1220 | −148.1 | +34.1 | −113.9 |

The mean shift of the gap is −175.0 meV, with a standard error of 26.9 meV over the 3 patterns.

#### Main supercell at 150 K

Pattern 1, forward: 50 cycles, energy −1157.6098 eV, root mean square force 0.513 eV/Å.

```
 spin component 2
 k-point     2 :       0.0000    0.0000    0.0000
  band No.  band energies     occupation
    223       1.1275      1.00000
    224       1.1289      1.00000
    225       1.3961      1.00000
    226       1.4800      1.00000
    227       1.5797      1.00000
    228       1.6813      1.00000
    229       3.4004      0.00000
    230       3.6221      0.00000
    231       3.6872      0.00000
    232       3.7754      0.00000
    233       3.8343      0.00000
    234       3.9985      0.00000
 spin component 2
 k-point     3 :      -0.5000    0.0000   -0.5000
  band No.  band energies     occupation
    223       1.1296      1.00000
    224       1.1847      1.00000
    225       1.3960      1.00000
    226       1.4796      1.00000
    227       1.5811      1.00000
    228       1.6795      1.00000
    229       3.3937      0.00000
    230       3.6126      0.00000
    231       3.6929      0.00000
    232       3.7796      0.00000
    233       3.7931      0.00000
    234       4.0238      0.00000
```

Pattern 1, reversed: 37 cycles, energy −1157.0421 eV, root mean square force 0.507 eV/Å.

```
 spin component 2
 k-point     2 :       0.0000    0.0000    0.0000
  band No.  band energies     occupation
    223       1.0805      1.00000
    224       1.1269      1.00000
    225       1.1657      1.00000
    226       1.2041      1.00000
    227       1.2203      1.00000
    228       1.2790      1.00000
    229       3.3921      0.00000
    230       3.5288      0.00000
    231       3.6304      0.00000
    232       3.6795      0.00000
    233       3.8206      0.00000
    234       3.8296      0.00000
 spin component 2
 k-point     3 :      -0.5000    0.0000   -0.5000
  band No.  band energies     occupation
    223       1.0765      1.00000
    224       1.1424      1.00000
    225       1.1822      1.00000
    226       1.2048      1.00000
    227       1.2209      1.00000
    228       1.2813      1.00000
    229       3.3712      0.00000
    230       3.5227      0.00000
    231       3.6207      0.00000
    232       3.6886      0.00000
    233       3.7736      0.00000
    234       3.8248      0.00000
```

Pattern 2, forward: 40 cycles, energy −1157.4795 eV, root mean square force 0.557 eV/Å.

```
 spin component 2
 k-point     2 :       0.0000    0.0000    0.0000
  band No.  band energies     occupation
    223       1.1233      1.00000
    224       1.1786      1.00000
    225       1.2398      1.00000
    226       1.2635      1.00000
    227       1.2891      1.00000
    228       1.4986      1.00000
    229       3.4837      0.00000
    230       3.6282      0.00000
    231       3.7826      0.00000
    232       3.8459      0.00000
    233       3.9033      0.00000
    234       4.0515      0.00000
 spin component 2
 k-point     3 :      -0.5000    0.0000   -0.5000
  band No.  band energies     occupation
    223       1.1405      1.00000
    224       1.1749      1.00000
    225       1.2380      1.00000
    226       1.2636      1.00000
    227       1.2861      1.00000
    228       1.5010      1.00000
    229       3.4704      0.00000
    230       3.6255      0.00000
    231       3.7763      0.00000
    232       3.8423      0.00000
    233       3.9113      0.00000
    234       4.0081      0.00000
```

Pattern 2, reversed: 30 cycles, energy −1156.8330 eV, root mean square force 0.542 eV/Å.

```
 spin component 2
 k-point     2 :       0.0000    0.0000    0.0000
  band No.  band energies     occupation
    223       0.9965      1.00000
    224       1.0571      1.00000
    225       1.0948      1.00000
    226       1.2014      1.00000
    227       1.2470      1.00000
    228       1.4878      1.00000
    229       3.3754      0.00000
    230       3.5236      0.00000
    231       3.5859      0.00000
    232       3.6065      0.00000
    233       3.6968      0.00000
    234       3.7453      0.00000
 spin component 2
 k-point     3 :      -0.5000    0.0000   -0.5000
  band No.  band energies     occupation
    223       1.0092      1.00000
    224       1.0969      1.00000
    225       1.1003      1.00000
    226       1.2003      1.00000
    227       1.2452      1.00000
    228       1.4887      1.00000
    229       3.3636      0.00000
    230       3.5378      0.00000
    231       3.5496      0.00000
    232       3.6063      0.00000
    233       3.6818      0.00000
    234       3.7899      0.00000
```

Pattern 3, forward: 25 cycles, energy −1157.0442 eV, root mean square force 0.585 eV/Å.

```
 spin component 2
 k-point     2 :       0.0000    0.0000    0.0000
  band No.  band energies     occupation
    223       1.0959      1.00000
    224       1.1101      1.00000
    225       1.1403      1.00000
    226       1.2257      1.00000
    227       1.3269      1.00000
    228       1.4809      1.00000
    229       3.3772      0.00000
    230       3.5292      0.00000
    231       3.5867      0.00000
    232       3.7225      0.00000
    233       3.7619      0.00000
    234       3.8408      0.00000
 spin component 2
 k-point     3 :      -0.5000    0.0000   -0.5000
  band No.  band energies     occupation
    223       1.0961      1.00000
    224       1.1302      1.00000
    225       1.1451      1.00000
    226       1.2221      1.00000
    227       1.3303      1.00000
    228       1.4812      1.00000
    229       3.3586      0.00000
    230       3.5077      0.00000
    231       3.5909      0.00000
    232       3.6967      0.00000
    233       3.7492      0.00000
    234       3.8438      0.00000
```

Pattern 3, reversed: 37 cycles, energy −1156.9789 eV, root mean square force 0.566 eV/Å.

```
 spin component 2
 k-point     2 :       0.0000    0.0000    0.0000
  band No.  band energies     occupation
    223       1.0239      1.00000
    224       1.0639      1.00000
    225       1.1373      1.00000
    226       1.2338      1.00000
    227       1.2454      1.00000
    228       1.3417      1.00000
    229       3.5386      0.00000
    230       3.5524      0.00000
    231       3.6323      0.00000
    232       3.8292      0.00000
    233       3.8774      0.00000
    234       3.9163      0.00000
 spin component 2
 k-point     3 :      -0.5000    0.0000   -0.5000
  band No.  band energies     occupation
    223       1.0526      1.00000
    224       1.0770      1.00000
    225       1.1351      1.00000
    226       1.2308      1.00000
    227       1.2456      1.00000
    228       1.3399      1.00000
    229       3.5206      0.00000
    230       3.5715      0.00000
    231       3.6173      0.00000
    232       3.7959      0.00000
    233       3.8802      0.00000
    234       3.9042      0.00000
```

| Pattern | Separation, forward (eV) | Reversed (eV) | Their mean (eV) | Less that at rest (meV) | Valence edge's shift (meV) | Conduction edge's shift (meV) |
| --- | --- | --- | --- | --- | --- | --- |
| 1 | 1.8726 | 2.1973 | 2.0350 | −235.1 | +97.4 | −137.7 |
| 2 | 2.1541 | 2.0833 | 2.1187 | −151.4 | +38.0 | −113.4 |
| 3 | 2.0292 | 2.2525 | 2.1409 | −129.2 | +6.1 | −123.1 |

The mean shift of the gap is −171.9 meV, with a standard error of 32.2 meV over the 3 patterns.

#### Main supercell at 300 K

Pattern 1, forward: 67 cycles, energy −1156.2110 eV, root mean square force 0.531 eV/Å.

```
 spin component 2
 k-point     2 :       0.0000    0.0000    0.0000
  band No.  band energies     occupation
    223       1.1151      1.00000
    224       1.1877      1.00000
    225       1.3655      1.00000
    226       1.4575      1.00000
    227       1.5997      1.00000
    228       1.7141      1.00000
    229       3.3584      0.00000
    230       3.6061      0.00000
    231       3.6689      0.00000
    232       3.7291      0.00000
    233       3.8176      0.00000
    234       3.9503      0.00000
 spin component 2
 k-point     3 :      -0.5000    0.0000   -0.5000
  band No.  band energies     occupation
    223       1.1223      1.00000
    224       1.2423      1.00000
    225       1.3657      1.00000
    226       1.4571      1.00000
    227       1.6013      1.00000
    228       1.7108      1.00000
    229       3.3547      0.00000
    230       3.5925      0.00000
    231       3.6719      0.00000
    232       3.7532      0.00000
    233       3.7794      0.00000
    234       3.9725      0.00000
```

Pattern 1, reversed: 38 cycles, energy −1155.2733 eV, root mean square force 0.538 eV/Å.

```
 spin component 2
 k-point     2 :       0.0000    0.0000    0.0000
  band No.  band energies     occupation
    223       1.1259      1.00000
    224       1.1816      1.00000
    225       1.2105      1.00000
    226       1.2484      1.00000
    227       1.2653      1.00000
    228       1.3030      1.00000
    229       3.3592      0.00000
    230       3.5300      0.00000
    231       3.5471      0.00000
    232       3.6752      0.00000
    233       3.7869      0.00000
    234       3.8377      0.00000
 spin component 2
 k-point     3 :      -0.5000    0.0000   -0.5000
  band No.  band energies     occupation
    223       1.1228      1.00000
    224       1.1847      1.00000
    225       1.2315      1.00000
    226       1.2490      1.00000
    227       1.2627      1.00000
    228       1.3057      1.00000
    229       3.3391      0.00000
    230       3.5060      0.00000
    231       3.5820      0.00000
    232       3.6782      0.00000
    233       3.7302      0.00000
    234       3.8225      0.00000
```

Pattern 2, forward: 41 cycles, energy −1156.1790 eV, root mean square force 0.562 eV/Å.

```
 spin component 2
 k-point     2 :       0.0000    0.0000    0.0000
  band No.  band energies     occupation
    223       1.1464      1.00000
    224       1.2106      1.00000
    225       1.2433      1.00000
    226       1.2490      1.00000
    227       1.2948      1.00000
    228       1.5469      1.00000
    229       3.4669      0.00000
    230       3.6242      0.00000
    231       3.7713      0.00000
    232       3.8183      0.00000
    233       3.8879      0.00000
    234       4.0376      0.00000
 spin component 2
 k-point     3 :      -0.5000    0.0000   -0.5000
  band No.  band energies     occupation
    223       1.1726      1.00000
    224       1.2094      1.00000
    225       1.2390      1.00000
    226       1.2513      1.00000
    227       1.2933      1.00000
    228       1.5497      1.00000
    229       3.4534      0.00000
    230       3.6215      0.00000
    231       3.7712      0.00000
    232       3.8251      0.00000
    233       3.9045      0.00000
    234       3.9494      0.00000
```

Pattern 2, reversed: 30 cycles, energy −1155.2335 eV, root mean square force 0.575 eV/Å.

```
 spin component 2
 k-point     2 :       0.0000    0.0000    0.0000
  band No.  band energies     occupation
    223       1.0454      1.00000
    224       1.0818      1.00000
    225       1.1208      1.00000
    226       1.2125      1.00000
    227       1.2288      1.00000
    228       1.5118      1.00000
    229       3.3572      0.00000
    230       3.5090      0.00000
    231       3.5609      0.00000
    232       3.5635      0.00000
    233       3.6697      0.00000
    234       3.7239      0.00000
 spin component 2
 k-point     3 :      -0.5000    0.0000   -0.5000
  band No.  band energies     occupation
    223       1.0547      1.00000
    224       1.0914      1.00000
    225       1.1435      1.00000
    226       1.2101      1.00000
    227       1.2289      1.00000
    228       1.5130      1.00000
    229       3.3448      0.00000
    230       3.5231      0.00000
    231       3.5300      0.00000
    232       3.5837      0.00000
    233       3.6558      0.00000
    234       3.7756      0.00000
```

Pattern 3, forward: 34 cycles, energy −1155.2464 eV, root mean square force 0.622 eV/Å.

```
 spin component 2
 k-point     2 :       0.0000    0.0000    0.0000
  band No.  band energies     occupation
    223       1.1039      1.00000
    224       1.1175      1.00000
    225       1.1727      1.00000
    226       1.2286      1.00000
    227       1.3302      1.00000
    228       1.4734      1.00000
    229       3.3429      0.00000
    230       3.4932      0.00000
    231       3.5406      0.00000
    232       3.6981      0.00000
    233       3.7362      0.00000
    234       3.8146      0.00000
 spin component 2
 k-point     3 :      -0.5000    0.0000   -0.5000
  band No.  band energies     occupation
    223       1.1037      1.00000
    224       1.1217      1.00000
    225       1.1781      1.00000
    226       1.2229      1.00000
    227       1.3341      1.00000
    228       1.4740      1.00000
    229       3.3255      0.00000
    230       3.4672      0.00000
    231       3.5535      0.00000
    232       3.6741      0.00000
    233       3.7179      0.00000
    234       3.8181      0.00000
```

Pattern 3, reversed: 38 cycles, energy −1155.3374 eV, root mean square force 0.586 eV/Å.

```
 spin component 2
 k-point     2 :       0.0000    0.0000    0.0000
  band No.  band energies     occupation
    223       1.0489      1.00000
    224       1.0975      1.00000
    225       1.1757      1.00000
    226       1.2021      1.00000
    227       1.2432      1.00000
    228       1.2809      1.00000
    229       3.4980      0.00000
    230       3.5579      0.00000
    231       3.6023      0.00000
    232       3.7842      0.00000
    233       3.8790      0.00000
    234       3.9242      0.00000
 spin component 2
 k-point     3 :      -0.5000    0.0000   -0.5000
  band No.  band energies     occupation
    223       1.0818      1.00000
    224       1.1070      1.00000
    225       1.1752      1.00000
    226       1.2012      1.00000
    227       1.2411      1.00000
    228       1.2791      1.00000
    229       3.5051      0.00000
    230       3.5728      0.00000
    231       3.5764      0.00000
    232       3.7469      0.00000
    233       3.7961      0.00000
    234       3.9207      0.00000
```

| Pattern | Separation, forward (eV) | Reversed (eV) | Their mean (eV) | Less that at rest (meV) | Valence edge's shift (meV) | Conduction edge's shift (meV) |
| --- | --- | --- | --- | --- | --- | --- |
| 1 | 1.8167 | 2.1384 | 1.9776 | −292.5 | +127.9 | −164.6 |
| 2 | 2.1166 | 2.0637 | 2.0901 | −179.9 | +52.9 | −127.0 |
| 3 | 1.9945 | 2.2769 | 2.1357 | −134.3 | −10.7 | −145.1 |

The mean shift of the gap is −202.3 meV, with a standard error of 47.0 meV over the 3 patterns.

### The small supercell, of 48 atoms

At rest its 229 electrons fill 115 and 114 bands in the two spins. VASP's settings, its cycles and its levels round the gap were:

```
ENCUT = 500
EDIFF = 1.44e-05
NBANDS = 159
ISMEAR = 0
SIGMA = 0.02
ISPIN = 2
NUPDOWN = 1
LDAU = True
LDAUL = -1 -1 2 -1 -1 -1
LDAUU = 0.0 0.0 1.5 0.0 0.0 0.0
METAGGA = R2SCAN
LUSE_VDW = True
BPARAM = 11.95
CPARAM = 0.0093
ISYM = -1
```

```
       N       E                     dE             d eps       ncg     rms          rms(c)
DAV:   1     0.249264548795E+04    0.24926E+04   -0.83163E+04  2295   0.130E+03
DAV:   2    -0.181160970610E+03   -0.26738E+04   -0.25288E+04  3585   0.600E+02
DAV:   3    -0.639645797144E+03   -0.45848E+03   -0.45413E+03  3840   0.232E+02
DAV:   4    -0.666269407445E+03   -0.26624E+02   -0.26492E+02  3480   0.595E+01
DAV:   5    -0.667506534801E+03   -0.12371E+01   -0.12341E+01  3375   0.156E+01
DAV:   6    -0.667586116305E+03   -0.79582E-01   -0.79250E-01  3075   0.377E+00    0.457E+01
DAV:   7    -0.595327105720E+03    0.72259E+02   -0.11135E+02  3450   0.100E+02    0.289E+01
DAV:   8    -0.588987447306E+03    0.63397E+01   -0.20197E+01  3705   0.554E+01    0.239E+01
DAV:   9    -0.582240890123E+03    0.67466E+01   -0.49445E+01  3225   0.270E+01    0.194E+01
DAV:  10    -0.581405020046E+03    0.83587E+00   -0.20471E+01  3390   0.189E+01    0.119E+01
DAV:  11    -0.581360205512E+03    0.44815E-01   -0.10986E+00  3645   0.715E+00    0.931E+00
DAV:  12    -0.581325115552E+03    0.35090E-01   -0.46041E-01  3585   0.476E+00    0.445E+00
DAV:  13    -0.581296838299E+03    0.28277E-01   -0.46970E-01  3420   0.419E+00    0.134E+00
DAV:  14    -0.581305041875E+03   -0.82036E-02   -0.89941E-02  3765   0.298E+00    0.796E-01
DAV:  15    -0.581302714546E+03    0.23273E-02   -0.19553E-02  3615   0.118E+00    0.511E-01
DAV:  16    -0.581304564374E+03   -0.18498E-02   -0.64876E-03  3420   0.520E-01    0.283E-01
DAV:  17    -0.581304403539E+03    0.16083E-03   -0.22358E-03  3270   0.348E-01    0.158E-01
DAV:  18    -0.581304246813E+03    0.15673E-03   -0.12530E-03  3570   0.214E-01    0.972E-02
DAV:  19    -0.581304242062E+03    0.47508E-05   -0.79564E-04  3165   0.162E-01    0.670E-02
DAV:  20    -0.581304299658E+03   -0.57596E-04   -0.30592E-04  3225   0.102E-01    0.509E-02
DAV:  21    -0.581304375818E+03   -0.76160E-04   -0.54180E-04  2850   0.108E-01    0.352E-02
DAV:  22    -0.581304419624E+03   -0.43806E-04   -0.14260E-04  2535   0.583E-02    0.306E-02
DAV:  23    -0.581304466674E+03   -0.47050E-04   -0.22468E-04  2280   0.757E-02    0.278E-02
DAV:  24    -0.581304541205E+03   -0.74531E-04   -0.74003E-04  2790   0.110E-01    0.268E-02
DAV:  25    -0.581304598025E+03   -0.56820E-04   -0.36155E-04  2430   0.858E-02    0.252E-02
DAV:  26    -0.581304664301E+03   -0.66276E-04   -0.13583E-03  2790   0.143E-01    0.241E-02
DAV:  27    -0.581304714293E+03   -0.49992E-04   -0.38785E-03  2760   0.232E-01    0.267E-02
DAV:  28    -0.581304799928E+03   -0.85635E-04   -0.11598E-03  2820   0.140E-01    0.195E-02
DAV:  29    -0.581304826501E+03   -0.26573E-04   -0.17917E-03  2715   0.164E-01    0.178E-02
DAV:  30    -0.581304865854E+03   -0.39353E-04   -0.70842E-04  2835   0.112E-01    0.129E-02
DAV:  31    -0.581304892575E+03   -0.26720E-04   -0.18839E-04  2340   0.671E-02    0.781E-03
DAV:  32    -0.581304902019E+03   -0.94445E-05   -0.56788E-05  1875   0.436E-02
   1 F= -.58130490E+03 E0= -.58130490E+03  d E =-.122426E-98  mag=     1.0000
```

```
 spin component 2
 k-point     2 :       0.0000    0.0000    0.0000
  band No.  band energies     occupation
    109       0.9057      1.00000
    110       0.9296      1.00000
    111       0.9537      1.00000
    112       0.9724      1.00000
    113       1.1932      1.00000
    114       1.3420      1.00000
    115       3.6116      0.00000
    116       3.7891      0.00000
    117       3.8869      0.00000
    118       4.1350      0.00000
    119       4.2691      0.00000
    120       4.3732      0.00000
 spin component 2
 k-point     3 :       0.0000    0.0000   -0.5000
  band No.  band energies     occupation
    109       0.8969      1.00000
    110       0.9387      1.00000
    111       0.9696      1.00000
    112       1.0142      1.00000
    113       1.1903      1.00000
    114       1.3419      1.00000
    115       3.5821      0.00000
    116       3.7787      0.00000
    117       3.8514      0.00000
    118       4.0918      0.00000
    119       4.1892      0.00000
    120       4.3642      0.00000
```

In the supercell's zone the valence edge lies at Γ in spin 2, and the conduction edge at (0, 0, −0.5) in spin 2. The gap at rest is 3.5821 − 1.3420 = 2.2401 eV, the energy is −581.3049 eV, and the root mean square force 0.027 eV/Å.

Vibrations mix levels that are closer than a phonon's energy, which here reaches 233 meV. So each edge is followed as the mean of a group of levels, cut off at the widest spacing that starts within 100 meV of the edge and ends beyond 35 meV. That is one level for the valence edge, at 1.3420 eV, and one level for the conduction edge, at 3.5821 eV. Their separation at rest is 2.2401 eV, and its change is taken as the gap's shift.

#### Small supercell at 300 K

Pattern 1, forward: 27 cycles, energy −578.1201 eV, root mean square force 0.513 eV/Å.

```
 spin component 2
 k-point     2 :       0.0000    0.0000    0.0000
  band No.  band energies     occupation
    109       0.8392      1.00000
    110       0.9104      1.00000
    111       0.9898      1.00000
    112       1.0320      1.00000
    113       1.1313      1.00000
    114       1.2562      1.00000
    115       3.4724      0.00000
    116       3.5134      0.00000
    117       3.8201      0.00000
    118       4.0652      0.00000
    119       4.2195      0.00000
    120       4.2616      0.00000
 spin component 2
 k-point     3 :       0.0000    0.0000   -0.5000
  band No.  band energies     occupation
    109       0.8276      1.00000
    110       0.8944      1.00000
    111       0.9998      1.00000
    112       1.0699      1.00000
    113       1.1248      1.00000
    114       1.2596      1.00000
    115       3.4421      0.00000
    116       3.5281      0.00000
    117       3.7749      0.00000
    118       3.9942      0.00000
    119       4.1655      0.00000
    120       4.2324      0.00000
```

Pattern 1, reversed: 33 cycles, energy −578.1016 eV, root mean square force 0.621 eV/Å.

```
 spin component 2
 k-point     2 :       0.0000    0.0000    0.0000
  band No.  band energies     occupation
    109       0.9821      1.00000
    110       1.0205      1.00000
    111       1.0418      1.00000
    112       1.2025      1.00000
    113       1.2574      1.00000
    114       1.3621      1.00000
    115       3.5721      0.00000
    116       3.7424      0.00000
    117       3.8908      0.00000
    118       4.0841      0.00000
    119       4.1720      0.00000
    120       4.2435      0.00000
 spin component 2
 k-point     3 :       0.0000    0.0000   -0.5000
  band No.  band energies     occupation
    109       0.9644      1.00000
    110       1.0276      1.00000
    111       1.0898      1.00000
    112       1.2099      1.00000
    113       1.2586      1.00000
    114       1.3625      1.00000
    115       3.5683      0.00000
    116       3.7376      0.00000
    117       3.8733      0.00000
    118       4.0412      0.00000
    119       4.1398      0.00000
    120       4.2184      0.00000
```

Pattern 2, forward: 21 cycles, energy −577.9312 eV, root mean square force 0.576 eV/Å.

```
 spin component 2
 k-point     2 :       0.0000    0.0000    0.0000
  band No.  band energies     occupation
    109       0.8610      1.00000
    110       0.8911      1.00000
    111       0.9116      1.00000
    112       0.9432      1.00000
    113       0.9944      1.00000
    114       1.0643      1.00000
    115       3.5288      0.00000
    116       3.6191      0.00000
    117       3.7243      0.00000
    118       4.0211      0.00000
    119       4.1540      0.00000
    120       4.1663      0.00000
 spin component 2
 k-point     3 :       0.0000    0.0000   -0.5000
  band No.  band energies     occupation
    109       0.8633      1.00000
    110       0.9101      1.00000
    111       0.9198      1.00000
    112       0.9640      1.00000
    113       1.0119      1.00000
    114       1.1081      1.00000
    115       3.5382      0.00000
    116       3.5834      0.00000
    117       3.6931      0.00000
    118       3.9834      0.00000
    119       4.1101      0.00000
    120       4.1590      0.00000
```

Pattern 2, reversed: 65 cycles, energy −577.8426 eV, root mean square force 0.623 eV/Å.

```
 spin component 2
 k-point     2 :       0.0000    0.0000    0.0000
  band No.  band energies     occupation
    109       1.0311      1.00000
    110       1.0721      1.00000
    111       1.1517      1.00000
    112       1.3146      1.00000
    113       1.3507      1.00000
    114       1.5584      1.00000
    115       3.4903      0.00000
    116       3.7414      0.00000
    117       3.9340      0.00000
    118       4.0761      0.00000
    119       4.1353      0.00000
    120       4.2268      0.00000
 spin component 2
 k-point     3 :       0.0000    0.0000   -0.5000
  band No.  band energies     occupation
    109       1.0276      1.00000
    110       1.0721      1.00000
    111       1.1735      1.00000
    112       1.3095      1.00000
    113       1.3450      1.00000
    114       1.5610      1.00000
    115       3.4533      0.00000
    116       3.6918      0.00000
    117       3.8802      0.00000
    118       4.1069      0.00000
    119       4.1087      0.00000
    120       4.1998      0.00000
```

| Pattern | Separation, forward (eV) | Reversed (eV) | Their mean (eV) | Less that at rest (meV) | Valence edge's shift (meV) | Conduction edge's shift (meV) |
| --- | --- | --- | --- | --- | --- | --- |
| 1 | 2.1859 | 2.2062 | 2.1961 | −44.0 | −32.9 | −76.9 |
| 2 | 2.4739 | 1.8949 | 2.1844 | −55.7 | −30.7 | −86.3 |

The mean shift of the gap is −49.9 meV, with a standard error of 5.8 meV over the 2 patterns.

### Wider groups of levels

Displacements also make the edge's levels repel those a little further out. That narrows the gap in the real crystal too, but a supercell holds only a few of those levels, and one that happens to lie close can push far too hard. In a flat band the outermost level is also just that of the site which the displacements favour most. The mean of a wider group, cut off at the widest spacing between 0.15 and 0.35 eV from the edge, has none of these effects among its own levels, real or not, though it keeps those with deeper ones, and may take in other bands that move differently. Its difference from the edge's own shift is counted as an error. In the main supercell the wide groups have 4 and 2 of the valence and conduction levels, whose means lie 2.3435 eV apart at rest. In the small supercell the wide groups have 2 and 3 of the valence and conduction levels, whose means lie 2.4698 eV apart at rest.

| Supercell | T (K) | Pattern | Separation, forward (eV) | Reversed (eV) | Their mean less that at rest (meV) |
| --- | --- | --- | --- | --- | --- |
| Main | 0 | 1 | 1.9613 | 2.2599 | −232.9 |
| Main | 0 | 2 | 2.2279 | 2.1901 | −134.5 |
| Main | 0 | 3 | 2.1639 | 2.2923 | −115.4 |
| Main | 150 | 1 | 1.9689 | 2.2297 | −244.3 |
| Main | 150 | 2 | 2.2252 | 2.1929 | −134.5 |
| Main | 150 | 3 | 2.1397 | 2.3065 | −120.4 |
| Main | 300 | 1 | 1.9394 | 2.1658 | −291.0 |
| Main | 300 | 2 | 2.2039 | 2.1655 | −158.8 |
| Main | 300 | 3 | 2.0951 | 2.3135 | −139.2 |
| Small | 300 | 1 | 2.3880 | 2.4166 | −67.5 |
| Small | 300 | 2 | 2.5756 | 2.2206 | −71.7 |

### The amplitudes against DFT's forces

The displaced supercells also test the amplitudes. DFT's forces F do the work W = −F·u against the displacements u, which for harmonic motion is twice the energy E above rest. So 2E − W/2 is the quadratic part of DFT's energy, which should equal the potential's harmonic energy, and W/2 − E is the quartic part.

| T (K) | Pattern | Potential's harmonic energy (eV) | E, mean of the pair (eV) | W, mean of the pair (eV) | Quadratic part (eV) | Quartic part (eV) |
| --- | --- | --- | --- | --- | --- | --- |
| 0 | 1 | 4.533 | 4.566 | 9.032 | 4.615 | −0.050 |
| 0 | 2 | 4.533 | 4.754 | 9.555 | 4.731 | 0.023 |
| 0 | 3 | 4.533 | 4.768 | 9.722 | 4.675 | 0.093 |
| 150 | 1 | 5.110 | 5.303 | 10.852 | 5.180 | 0.123 |
| 150 | 2 | 5.110 | 5.473 | 11.230 | 5.331 | 0.142 |
| 150 | 3 | 5.110 | 5.618 | 11.827 | 5.321 | 0.296 |
| 300 | 1 | 6.148 | 6.887 | 14.917 | 6.315 | 0.572 |
| 300 | 2 | 6.148 | 6.923 | 14.797 | 6.447 | 0.476 |
| 300 | 3 | 6.148 | 7.337 | 16.530 | 6.409 | 0.928 |

The mean work over twice the potential's mean harmonic energy is r = 1.041 at 0 K, r = 1.106 at 150 K and r = 1.254 at 300 K. A ratio above 1, from either part, means that DFT's own amplitudes would be smaller. Their squares, and with them the shift, go as 1/√r at 0 K and nearer to 1/r when warm.

### Along molecular dynamics at 300 K

Harmonic displacements can strain bonds that real motion would keep, both because they run in straight lines and because the potential's modes are laid on DFT's positions, which aren't quite its own. As a check, the main supercell was also run by classical Langevin dynamics in PET-MAD at the static lattice, in steps of 3 fs. Its 11.4 ps took 1069 s of wall time on 16 virtual x86-64 CPUs (AMD EPYC), loading included. Every atom was given a mass of 30 u, which leaves classical averages over positions unchanged. This has the potential's full anharmonicity, and no zero-point motion. The shifts are measured from the potential's own structure at rest, which cancels part of its error in the structure. In DFT that structure lies +0.582 eV from the one used above, with a root mean square force of 0.182 eV/Å, and its levels were:

```
 spin component 2
 k-point     2 :       0.0000    0.0000    0.0000
  band No.  band energies     occupation
    223       1.0558      1.00000
    224       1.0799      1.00000
    225       1.1129      1.00000
    226       1.1299      1.00000
    227       1.1514      1.00000
    228       1.1583      1.00000
    229       3.2209      0.00000
    230       3.2358      0.00000
    231       3.6746      0.00000
    232       3.7371      0.00000
    233       3.8811      0.00000
    234       4.0056      0.00000
 spin component 2
 k-point     3 :      -0.5000    0.0000   -0.5000
  band No.  band energies     occupation
    223       1.0529      1.00000
    224       1.0692      1.00000
    225       1.1130      1.00000
    226       1.1305      1.00000
    227       1.1509      1.00000
    228       1.1573      1.00000
    229       3.2062      0.00000
    230       3.2278      0.00000
    231       3.6905      0.00000
    232       3.7281      0.00000
    233       3.8743      0.00000
    234       4.0298      0.00000
```

Its gap is 2.0479 eV, −192.4 meV from that of DFT's structure. As above, the valence edge is the mean of 2 and the conduction edge of 2 of its levels, and their separation is 3.2170 − 1.1549 = 2.0621 eV.

Snapshot 1, at 3 ps:

```
 spin component 2
 k-point     2 :       0.0000    0.0000    0.0000
  band No.  band energies     occupation
    223       1.0047      1.00000
    224       1.1412      1.00000
    225       1.1616      1.00000
    226       1.2079      1.00000
    227       1.2868      1.00000
    228       1.3912      1.00000
    229       3.3654      0.00000
    230       3.6260      0.00000
    231       3.7904      0.00000
    232       3.8236      0.00000
    233       3.9440      0.00000
    234       4.0161      0.00000
 spin component 2
 k-point     3 :      -0.5000    0.0000   -0.5000
  band No.  band energies     occupation
    223       1.0660      1.00000
    224       1.1397      1.00000
    225       1.1653      1.00000
    226       1.2056      1.00000
    227       1.2841      1.00000
    228       1.3907      1.00000
    229       3.3524      0.00000
    230       3.6141      0.00000
    231       3.7608      0.00000
    232       3.8430      0.00000
    233       3.9200      0.00000
    234       3.9624      0.00000
```

Snapshot 2, at 4.2 ps:

```
 spin component 2
 k-point     2 :       0.0000    0.0000    0.0000
  band No.  band energies     occupation
    223       1.0949      1.00000
    224       1.1337      1.00000
    225       1.1937      1.00000
    226       1.2049      1.00000
    227       1.2351      1.00000
    228       1.2957      1.00000
    229       3.0795      0.00000
    230       3.4259      0.00000
    231       3.4846      0.00000
    232       3.7442      0.00000
    233       3.7925      0.00000
    234       3.9442      0.00000
 spin component 2
 k-point     3 :      -0.5000    0.0000   -0.5000
  band No.  band energies     occupation
    223       1.1173      1.00000
    224       1.1343      1.00000
    225       1.1578      1.00000
    226       1.1925      1.00000
    227       1.2395      1.00000
    228       1.3020      1.00000
    229       3.0710      0.00000
    230       3.4198      0.00000
    231       3.4684      0.00000
    232       3.7529      0.00000
    233       3.7954      0.00000
    234       3.8876      0.00000
```

Snapshot 3, at 5.4 ps:

```
 spin component 2
 k-point     2 :       0.0000    0.0000    0.0000
  band No.  band energies     occupation
    223       1.0961      1.00000
    224       1.1027      1.00000
    225       1.1282      1.00000
    226       1.1524      1.00000
    227       1.1636      1.00000
    228       1.2267      1.00000
    229       3.2028      0.00000
    230       3.4026      0.00000
    231       3.5963      0.00000
    232       3.7473      0.00000
    233       3.8310      0.00000
    234       3.9184      0.00000
 spin component 2
 k-point     3 :      -0.5000    0.0000   -0.5000
  band No.  band energies     occupation
    223       1.0733      1.00000
    224       1.1007      1.00000
    225       1.1271      1.00000
    226       1.1596      1.00000
    227       1.1701      1.00000
    228       1.2296      1.00000
    229       3.1930      0.00000
    230       3.3865      0.00000
    231       3.6120      0.00000
    232       3.7397      0.00000
    233       3.8288      0.00000
    234       3.8697      0.00000
```

Snapshot 4, at 6.6 ps:

```
 spin component 2
 k-point     2 :       0.0000    0.0000    0.0000
  band No.  band energies     occupation
    223       1.0260      1.00000
    224       1.0522      1.00000
    225       1.0984      1.00000
    226       1.1667      1.00000
    227       1.1862      1.00000
    228       1.2762      1.00000
    229       3.1512      0.00000
    230       3.1916      0.00000
    231       3.6757      0.00000
    232       3.7235      0.00000
    233       3.7423      0.00000
    234       3.8595      0.00000
 spin component 2
 k-point     3 :      -0.5000    0.0000   -0.5000
  band No.  band energies     occupation
    223       1.0114      1.00000
    224       1.0408      1.00000
    225       1.0958      1.00000
    226       1.1677      1.00000
    227       1.1913      1.00000
    228       1.2834      1.00000
    229       3.1516      0.00000
    230       3.1975      0.00000
    231       3.6971      0.00000
    232       3.7304      0.00000
    233       3.7746      0.00000
    234       3.8468      0.00000
```

Snapshot 5, at 7.8 ps:

```
 spin component 2
 k-point     2 :       0.0000    0.0000    0.0000
  band No.  band energies     occupation
    223       1.1485      1.00000
    224       1.1829      1.00000
    225       1.1960      1.00000
    226       1.2243      1.00000
    227       1.2444      1.00000
    228       1.2994      1.00000
    229       2.8595      0.00000
    230       3.3701      0.00000
    231       3.5062      0.00000
    232       3.7352      0.00000
    233       3.8017      0.00000
    234       3.9264      0.00000
 spin component 2
 k-point     3 :      -0.5000    0.0000   -0.5000
  band No.  band energies     occupation
    223       1.1465      1.00000
    224       1.1756      1.00000
    225       1.1959      1.00000
    226       1.2261      1.00000
    227       1.2409      1.00000
    228       1.2986      1.00000
    229       2.8564      0.00000
    230       3.3659      0.00000
    231       3.4926      0.00000
    232       3.7654      0.00000
    233       3.7842      0.00000
    234       3.8920      0.00000
```

Snapshot 6, at 9 ps:

```
 spin component 2
 k-point     2 :       0.0000    0.0000    0.0000
  band No.  band energies     occupation
    223       1.1429      1.00000
    224       1.1612      1.00000
    225       1.1621      1.00000
    226       1.2358      1.00000
    227       1.2957      1.00000
    228       1.5519      1.00000
    229       3.1878      0.00000
    230       3.2395      0.00000
    231       3.8085      0.00000
    232       3.8675      0.00000
    233       3.9097      0.00000
    234       3.9639      0.00000
 spin component 2
 k-point     3 :      -0.5000    0.0000   -0.5000
  band No.  band energies     occupation
    223       1.1503      1.00000
    224       1.1593      1.00000
    225       1.1774      1.00000
    226       1.2372      1.00000
    227       1.2880      1.00000
    228       1.5508      1.00000
    229       3.1900      0.00000
    230       3.2452      0.00000
    231       3.7754      0.00000
    232       3.8641      0.00000
    233       3.8742      0.00000
    234       3.9842      0.00000
```

Snapshot 7, at 10.2 ps:

```
 spin component 2
 k-point     2 :       0.0000    0.0000    0.0000
  band No.  band energies     occupation
    223       1.0719      1.00000
    224       1.1645      1.00000
    225       1.1806      1.00000
    226       1.1970      1.00000
    227       1.2521      1.00000
    228       1.3553      1.00000
    229       3.1519      0.00000
    230       3.4431      0.00000
    231       3.5262      0.00000
    232       3.6298      0.00000
    233       3.7953      0.00000
    234       3.8885      0.00000
 spin component 2
 k-point     3 :      -0.5000    0.0000   -0.5000
  band No.  band energies     occupation
    223       1.0761      1.00000
    224       1.1617      1.00000
    225       1.1709      1.00000
    226       1.2156      1.00000
    227       1.2526      1.00000
    228       1.3554      1.00000
    229       3.1514      0.00000
    230       3.4255      0.00000
    231       3.5645      0.00000
    232       3.6219      0.00000
    233       3.8000      0.00000
    234       3.8755      0.00000
```

Snapshot 8, at 11.4 ps:

```
 spin component 2
 k-point     2 :       0.0000    0.0000    0.0000
  band No.  band energies     occupation
    223       1.0941      1.00000
    224       1.1038      1.00000
    225       1.1291      1.00000
    226       1.1474      1.00000
    227       1.2074      1.00000
    228       1.2985      1.00000
    229       3.3284      0.00000
    230       3.3653      0.00000
    231       3.7325      0.00000
    232       3.8349      0.00000
    233       3.8863      0.00000
    234       3.9337      0.00000
 spin component 2
 k-point     3 :      -0.5000    0.0000   -0.5000
  band No.  band energies     occupation
    223       1.0794      1.00000
    224       1.1089      1.00000
    225       1.1247      1.00000
    226       1.1417      1.00000
    227       1.2101      1.00000
    228       1.2977      1.00000
    229       3.3098      0.00000
    230       3.3554      0.00000
    231       3.7267      0.00000
    232       3.8114      0.00000
    233       3.8461      0.00000
    234       3.9339      0.00000
```

| Snapshot | Potential's energy above rest (eV) | DFT's (eV) | Valence edge (eV) | Conduction edge (eV) | Shift of their separation (meV) | The same by the wide groups (meV) |
| --- | --- | --- | --- | --- | --- | --- |
| 1 | 3.560 | 3.219 | 1.3390 | 3.4832 | +82.1 | +142.5 |
| 2 | 3.865 | 3.822 | 1.2654 | 3.2454 | −82.1 | −65.8 |
| 3 | 3.869 | 3.648 | 1.1951 | 3.2897 | +32.5 | +43.2 |
| 4 | 3.681 | 3.836 | 1.2312 | 3.1745 | −118.8 | −86.2 |
| 5 | 3.608 | 4.092 | 1.2719 | 3.1111 | −222.9 | −208.7 |
| 6 | 4.192 | 4.479 | 1.4238 | 3.2176 | −268.3 | −172.6 |
| 7 | 4.187 | 4.063 | 1.3037 | 3.2885 | −77.4 | −36.7 |
| 8 | 3.524 | 3.599 | 1.2530 | 3.3326 | +17.5 | +58.1 |

The mean shift is −79.7 meV, with a standard error of 43.5 meV over the 8 snapshots. The wide groups, of 4 and 2 levels, give −40.8 meV, and that difference, the standard error and the difference between the two gaps at rest make an error bar of 201.1 meV in quadrature. DFT's mean energy above rest is 1.01 times the potential's. In the snapshots the root mean square displacements along one axis are 35.2 pm for H, 12.2 pm for Sc, 12.2 pm for Fe, 13.3 pm for Co, 23.0 pm for Ga and 22.4 pm for Cs, and the farthest that any atom lies from its site is 3.06 Å.

### Polar waves longer than the supercell

A periodic supercell holds no wave longer than itself, and so misses the long-range field of those longitudinal optical phonons, which binds a free electron and a free hole. That part is added by Fröhlich's model, to lowest order, over a sphere of wave vectors with the volume of the supercell's zone. Its radius is q = (6π²/2254)^(1/3) = 0.2973 Å⁻¹. A phonon of energy ħω and strength s moves an edge of mass m into the gap by s (e²k/π) [(n + 1) arctan(q/k) + (n/2) ln|(q − k)/(q + k)|], where k = √(2mω/ħ), n is its Bose occupation and e² = 14.400 eV Å. The second term, for absorption, works against the first, so this part need not grow on warming. Its singularity at q = k is rounded off over a tenth of k.

The phonons and strengths are the poles of the inverse of the direction-averaged permittivity, from this structure's Born charges, modes at Γ and electronic permittivity, ε∞ = 3.060. Those three are taken from the calculation of the permittivity and Born charges, by perturbation theory and finite displacements. The strengths add up to 0.2254, which is 1/ε∞ less the inverse of the static permittivity. The bands' curvatures are second differences of VASP's r²SCAN levels in the relaxed structure, at each edge and 0.05 Å⁻¹ to either side of it:

| Inverse mass (1/mₑ) | Along x | Along y | Along z |
| --- | --- | --- | --- |
| Holes | 0.042 | 0.021 | 0.000 |
| Electrons | 0.063 | 0.010 | 0.105 |

The masses are the inverses of these, and are capped at 50 electron masses. An inverse mass under 0.1 means that the level moves by under 1 meV over that step, or the wrong way, so it shows little more than that the band is flat there. The formula is averaged over 400 directions d, along each of which the inverse mass is the sum of d²/m over x, y and z. Those masses are from a run without a U that started from parallel spins, and the permittivity has its own calculation's spin order and U, so they need not be of the supercell's electronic state.

| Phonon (meV) | Strength s | Hole at 0 K (meV) | Electron at 0 K (meV) | Hole at 150 K (meV) | Electron at 150 K (meV) | Hole at 300 K (meV) | Electron at 300 K (meV) |
| --- | --- | --- | --- | --- | --- | --- | --- |
| 1.58 | 0.0062 | 4.2 | 3.1 | 23.7 | 21.3 | 44.5 | 40.6 |
| 2.86 | 0.0005 | 0.4 | 0.3 | 1.0 | 1.0 | 1.6 | 1.9 |
| 2.99 | 0.0007 | 0.5 | 0.4 | 1.3 | 1.4 | 2.1 | 2.5 |
| 3.68 | 0.0012 | 1.0 | 0.8 | 1.7 | 2.2 | 2.6 | 3.8 |
| 3.81 | 0.0003 | 0.3 | 0.2 | 0.4 | 0.6 | 0.6 | 1.0 |
| 3.96 | 0.0004 | 0.4 | 0.3 | 0.6 | 0.8 | 0.8 | 1.3 |
| 4.21 | 0.0003 | 0.3 | 0.2 | 0.4 | 0.5 | 0.5 | 0.9 |
| 4.36 | 0.0018 | 1.6 | 1.3 | 2.0 | 2.9 | 2.4 | 4.8 |
| 4.41 | 0.0006 | 0.6 | 0.5 | 0.7 | 1.0 | 0.8 | 1.6 |
| 4.66 | 0.0002 | 0.2 | 0.2 | 0.2 | 0.3 | 0.2 | 0.5 |
| 5.01 | 0.0008 | 0.8 | 0.6 | 0.7 | 1.2 | 0.6 | 1.9 |
| 5.22 | 0.0003 | 0.3 | 0.3 | 0.2 | 0.5 | 0.2 | 0.7 |
| 5.23 | 0.0003 | 0.2 | 0.2 | 0.2 | 0.4 | 0.1 | 0.5 |
| 5.57 | 0.0004 | 0.4 | 0.3 | 0.2 | 0.5 | 0.1 | 0.8 |
| 5.87 | 0.0001 | 0.1 | 0.1 | 0.1 | 0.1 | 0.0 | 0.2 |
| 6.10 | 0.0001 | 0.1 | 0.1 | 0.1 | 0.1 | 0.0 | 0.2 |
| 6.35 | 0.0005 | 0.5 | 0.4 | 0.2 | 0.6 | −0.2 | 0.9 |
| 6.42 | 0.0002 | 0.2 | 0.2 | 0.1 | 0.3 | −0.1 | 0.4 |
| 6.48 | 0.0004 | 0.4 | 0.3 | 0.1 | 0.4 | −0.2 | 0.6 |
| 6.61 | 0.0002 | 0.2 | 0.2 | 0.1 | 0.2 | −0.1 | 0.3 |
| 6.79 | 0.0002 | 0.2 | 0.2 | 0.1 | 0.2 | −0.1 | 0.3 |
| 6.93 | 0.0007 | 0.7 | 0.6 | 0.2 | 0.8 | −0.5 | 1.0 |
| 7.31 | 0.0002 | 0.2 | 0.2 | 0.1 | 0.2 | −0.2 | 0.3 |
| 7.45 | 0.0004 | 0.5 | 0.4 | 0.1 | 0.5 | −0.4 | 0.6 |
| 7.62 | 0.0005 | 0.5 | 0.4 | 0.1 | 0.5 | −0.4 | 0.6 |
| 7.77 | 0.0003 | 0.3 | 0.2 | 0.1 | 0.3 | −0.2 | 0.3 |
| 7.94 | 0.0001 | 0.1 | 0.1 | 0.0 | 0.1 | −0.1 | 0.2 |
| 8.05 | 0.0004 | 0.4 | 0.3 | 0.1 | 0.4 | −0.3 | 0.4 |
| 8.29 | 0.0002 | 0.2 | 0.2 | 0.1 | 0.2 | −0.2 | 0.2 |
| 9.01 | 0.0009 | 0.9 | 0.8 | 0.3 | 0.8 | −0.6 | 0.9 |
| 9.34 | 0.0007 | 0.8 | 0.6 | 0.3 | 0.6 | −0.5 | 0.7 |
| 9.42 | 0.0004 | 0.4 | 0.4 | 0.1 | 0.4 | −0.3 | 0.4 |
| 9.64 | 0.0006 | 0.6 | 0.5 | 0.2 | 0.5 | −0.4 | 0.5 |
| 9.98 | 0.0001 | 0.1 | 0.1 | 0.1 | 0.1 | −0.1 | 0.1 |
| 11.38 | 0.0009 | 1.0 | 0.8 | 0.5 | 0.8 | −0.2 | 0.6 |
| 11.56 | 0.0007 | 0.7 | 0.6 | 0.4 | 0.6 | −0.1 | 0.5 |
| 12.72 | 0.0025 | 2.8 | 2.4 | 1.7 | 2.1 | 0.0 | 1.6 |
| 13.70 | 0.0025 | 2.9 | 2.5 | 2.0 | 2.1 | 0.4 | 1.5 |
| 14.37 | 0.0029 | 3.4 | 2.9 | 2.5 | 2.5 | 0.8 | 1.7 |
| 15.29 | 0.0034 | 4.0 | 3.5 | 3.1 | 2.9 | 1.4 | 1.9 |
| 16.53 | 0.0046 | 5.4 | 4.7 | 4.4 | 3.9 | 2.6 | 2.4 |
| 18.92 | 0.0015 | 1.7 | 1.5 | 1.5 | 1.3 | 1.1 | 0.8 |
| 20.92 | 0.0002 | 0.2 | 0.2 | 0.2 | 0.1 | 0.1 | 0.1 |
| 26.79 | 0.0002 | 0.2 | 0.2 | 0.2 | 0.2 | 0.2 | 0.1 |
| 27.65 | 0.0003 | 0.4 | 0.4 | 0.4 | 0.3 | 0.4 | 0.3 |
| 33.02 | 0.0004 | 0.5 | 0.4 | 0.5 | 0.4 | 0.4 | 0.4 |
| 34.46 | 0.0027 | 3.4 | 3.2 | 3.4 | 3.1 | 3.2 | 2.6 |
| 35.29 | 0.0029 | 3.7 | 3.4 | 3.6 | 3.3 | 3.5 | 2.8 |
| 37.08 | 0.0007 | 0.9 | 0.9 | 0.9 | 0.9 | 0.9 | 0.7 |
| 37.30 | 0.0024 | 3.1 | 2.8 | 3.0 | 2.8 | 2.9 | 2.4 |
| 37.85 | 0.0070 | 8.8 | 8.2 | 8.7 | 8.0 | 8.4 | 7.0 |
| 41.62 | 0.0028 | 3.6 | 3.4 | 3.6 | 3.3 | 3.5 | 3.0 |
| 46.12 | 0.0001 | 0.2 | 0.2 | 0.2 | 0.2 | 0.2 | 0.2 |
| 47.24 | 0.0021 | 2.7 | 2.5 | 2.7 | 2.5 | 2.6 | 2.3 |
| 48.82 | 0.0004 | 0.5 | 0.5 | 0.5 | 0.5 | 0.5 | 0.4 |
| 49.27 | 0.0002 | 0.2 | 0.2 | 0.2 | 0.2 | 0.2 | 0.2 |
| 50.69 | 0.0130 | 16.7 | 15.8 | 16.7 | 15.7 | 16.4 | 14.9 |
| 52.73 | 0.0012 | 1.6 | 1.5 | 1.6 | 1.5 | 1.6 | 1.4 |
| 53.82 | 0.0004 | 0.5 | 0.5 | 0.5 | 0.5 | 0.5 | 0.5 |
| 56.98 | 0.0051 | 6.6 | 6.2 | 6.6 | 6.2 | 6.5 | 6.0 |
| 58.73 | 0.0016 | 2.0 | 1.9 | 2.0 | 1.9 | 2.0 | 1.9 |
| 60.57 | 0.0006 | 0.8 | 0.8 | 0.8 | 0.8 | 0.8 | 0.7 |
| 61.71 | 0.0011 | 1.4 | 1.4 | 1.4 | 1.4 | 1.4 | 1.3 |
| 62.62 | 0.0024 | 3.1 | 3.0 | 3.1 | 3.0 | 3.1 | 2.9 |
| 63.06 | 0.0006 | 0.8 | 0.7 | 0.8 | 0.7 | 0.8 | 0.7 |
| 64.92 | 0.0023 | 3.0 | 2.8 | 3.0 | 2.8 | 3.0 | 2.8 |
| 65.71 | 0.0004 | 0.6 | 0.5 | 0.6 | 0.5 | 0.5 | 0.5 |
| 67.82 | 0.0013 | 1.8 | 1.7 | 1.8 | 1.7 | 1.7 | 1.6 |
| 68.07 | 0.0024 | 3.1 | 2.9 | 3.1 | 2.9 | 3.1 | 2.9 |
| 69.20 | 0.0032 | 4.1 | 4.0 | 4.1 | 4.0 | 4.1 | 3.9 |
| 71.33 | 0.0023 | 3.1 | 2.9 | 3.1 | 2.9 | 3.0 | 2.9 |
| 72.52 | 0.0003 | 0.4 | 0.4 | 0.4 | 0.4 | 0.4 | 0.4 |
| 73.49 | 0.0024 | 3.1 | 3.0 | 3.1 | 3.0 | 3.1 | 2.9 |
| 73.80 | 0.0018 | 2.3 | 2.2 | 2.3 | 2.2 | 2.3 | 2.2 |
| 75.00 | 0.0009 | 1.2 | 1.1 | 1.2 | 1.1 | 1.2 | 1.1 |
| 76.07 | 0.0080 | 10.5 | 10.1 | 10.5 | 10.1 | 10.5 | 10.0 |
| 76.87 | 0.0008 | 1.0 | 1.0 | 1.0 | 1.0 | 1.0 | 1.0 |
| 77.96 | 0.0018 | 2.4 | 2.3 | 2.4 | 2.3 | 2.4 | 2.3 |
| 79.04 | 0.0100 | 13.1 | 12.6 | 13.1 | 12.6 | 13.1 | 12.4 |
| 80.93 | 0.0003 | 0.4 | 0.4 | 0.4 | 0.4 | 0.4 | 0.4 |
| 82.42 | 0.0002 | 0.2 | 0.2 | 0.2 | 0.2 | 0.2 | 0.2 |
| 83.90 | 0.0019 | 2.5 | 2.4 | 2.5 | 2.4 | 2.5 | 2.3 |
| 84.78 | 0.0143 | 18.8 | 18.1 | 18.8 | 18.1 | 18.8 | 18.0 |
| 87.37 | 0.0025 | 3.3 | 3.2 | 3.3 | 3.2 | 3.3 | 3.2 |
| 87.93 | 0.0014 | 1.8 | 1.8 | 1.8 | 1.8 | 1.8 | 1.7 |
| 88.63 | 0.0037 | 4.9 | 4.7 | 4.9 | 4.7 | 4.9 | 4.7 |
| 90.06 | 0.0025 | 3.4 | 3.2 | 3.4 | 3.2 | 3.3 | 3.2 |
| 91.90 | 0.0026 | 3.4 | 3.3 | 3.4 | 3.3 | 3.4 | 3.3 |
| 92.62 | 0.0007 | 0.9 | 0.9 | 0.9 | 0.9 | 0.9 | 0.9 |
| 94.54 | 0.0202 | 26.6 | 25.7 | 26.6 | 25.7 | 26.6 | 25.6 |
| 96.03 | 0.0083 | 10.9 | 10.5 | 10.9 | 10.5 | 10.9 | 10.5 |
| 96.73 | 0.0046 | 6.1 | 5.9 | 6.1 | 5.9 | 6.1 | 5.9 |
| 96.99 | 0.0045 | 6.0 | 5.8 | 6.0 | 5.8 | 6.0 | 5.8 |
| 98.55 | 0.0048 | 6.3 | 6.1 | 6.3 | 6.1 | 6.3 | 6.1 |
| 100.88 | 0.0009 | 1.2 | 1.2 | 1.2 | 1.2 | 1.2 | 1.1 |
| 102.60 | 0.0002 | 0.3 | 0.3 | 0.3 | 0.3 | 0.3 | 0.3 |
| 112.04 | 0.0003 | 0.4 | 0.4 | 0.4 | 0.4 | 0.4 | 0.4 |
| 113.50 | 0.0005 | 0.7 | 0.7 | 0.7 | 0.7 | 0.7 | 0.7 |
| 114.58 | 0.0034 | 4.5 | 4.3 | 4.5 | 4.3 | 4.5 | 4.3 |
| 115.36 | 0.0003 | 0.4 | 0.4 | 0.4 | 0.4 | 0.4 | 0.4 |
| 122.56 | 0.0010 | 1.4 | 1.3 | 1.4 | 1.3 | 1.4 | 1.3 |
| 128.38 | 0.0005 | 0.7 | 0.7 | 0.7 | 0.7 | 0.7 | 0.7 |
| 130.38 | 0.0023 | 3.0 | 2.9 | 3.0 | 2.9 | 3.0 | 2.9 |
| 138.94 | 0.0010 | 1.3 | 1.3 | 1.3 | 1.3 | 1.3 | 1.3 |
| 144.53 | 0.0016 | 2.2 | 2.1 | 2.2 | 2.1 | 2.2 | 2.1 |
| 148.85 | 0.0002 | 0.2 | 0.2 | 0.2 | 0.2 | 0.2 | 0.2 |
| 153.54 | 0.0016 | 2.1 | 2.0 | 2.1 | 2.0 | 2.1 | 2.0 |
| 164.14 | 0.0006 | 0.8 | 0.8 | 0.8 | 0.8 | 0.8 | 0.8 |
| 166.84 | 0.0026 | 3.4 | 3.4 | 3.4 | 3.4 | 3.4 | 3.4 |
| 168.41 | 0.0001 | 0.2 | 0.2 | 0.2 | 0.2 | 0.2 | 0.2 |
| 171.41 | 0.0001 | 0.2 | 0.2 | 0.2 | 0.2 | 0.2 | 0.2 |
| 183.10 | 0.0002 | 0.3 | 0.3 | 0.3 | 0.3 | 0.3 | 0.3 |
| 183.85 | 0.0017 | 2.2 | 2.2 | 2.2 | 2.2 | 2.2 | 2.2 |
| 186.13 | 0.0001 | 0.2 | 0.2 | 0.2 | 0.2 | 0.2 | 0.2 |
| 187.23 | 0.0048 | 6.4 | 6.3 | 6.4 | 6.3 | 6.4 | 6.3 |
| 193.62 | 0.0002 | 0.2 | 0.2 | 0.2 | 0.2 | 0.2 | 0.2 |
| 203.71 | 0.0006 | 0.7 | 0.7 | 0.7 | 0.7 | 0.7 | 0.7 |
| 218.01 | 0.0005 | 0.7 | 0.7 | 0.7 | 0.7 | 0.7 | 0.7 |
| 223.05 | 0.0004 | 0.6 | 0.6 | 0.6 | 0.6 | 0.6 | 0.6 |
| 225.96 | 0.0005 | 0.6 | 0.6 | 0.6 | 0.6 | 0.6 | 0.6 |
| 229.33 | 0.0001 | 0.2 | 0.2 | 0.2 | 0.2 | 0.2 | 0.2 |
| Sum | 0.2254 | 283.0 | 266.2 | 293.9 | 289.5 | 298.6 | 309.0 |

Both edges move into the gap, so its shift is minus their sum. A band isn't parabolic over the whole sphere, so the sum is repeated with every mass halved and doubled, and the larger change is its error bar.

| T (K) | Shift of the gap (meV) | With the masses halved | Doubled | Error bar |
| --- | --- | --- | --- | --- |
| 0 | −549.2 | −514.2 | −573.7 | 35.0 |
| 150 | −583.3 | −564.0 | −577.3 | 19.3 |
| 300 | −607.6 | −607.7 | −569.0 | 38.6 |

Fröhlich's coupling constant, the sum of s e²k/2ħω averaged over directions, is 26.88 for holes and 18.55 for electrons with these masses. Thermally averaged masses and one effective phonon would give other constants.

### Thermal expansion

The gap's change with volume hasn't been calculated, so the shifts are at a fixed lattice.

### Error bars and the sum

The sampling error is the standard error over the patterns. The error from the choice of levels is the difference from the wide groups' mean shifts, of −160.9 meV at 0 K, −166.4 meV at 150 K and −196.3 meV at 300 K. The error from the size is the difference between the two supercells' wide groups at 300 K, |−196.3 − (−69.6)| = 126.7 meV, or that difference's standard error of 47.7 meV if it is more. It includes the smaller supercell's sampling noise and its coarser sum over the electrons' wave vectors, and tests no direction in which the two are equally long. At another temperature it is multiplied by the ratio of the wide groups' shifts, capped at 2. The error from the amplitudes is the shift times |1/√r − 1| at 0 K, and times |1/r − 1| above.

| T (K) | Sampling (meV) | Choice of levels (meV) | Supercell's size, by the wider groups (meV) | Amplitudes (meV) | In quadrature (meV) | DFT's restoring work over the harmonic one |
| --- | --- | --- | --- | --- | --- | --- |
| 0 | 26.9 | 14.0 | 103.9 | 3.5 | 108.3 | 1.04 |
| 150 | 32.2 | 5.5 | 107.4 | 16.5 | 113.4 | 1.11 |
| 300 | 47.0 | 5.9 | 126.7 | 40.9 | 141.3 | 1.25 |

The parts add up as follows, and their bars in quadrature.

| T (K) | In the supercell (meV) | By longer polar waves (meV) | In all (meV) |
| --- | --- | --- | --- |
| 0 | −175 ± 108 | −549 ± 35 | −724 ± 114 |
| 150 | −172 ± 113 | −583 ± 19 | −755 ± 115 |
| 300 | −202 ± 141 | −608 ± 39 | −810 ± 146 |
| 300, by classical dynamics | −80 ± 201 | −608 ± 39 | −688 ± 205 |

Between 150 and 300 K the slope is (−810 − (−755))/150 = −0.367 meV/K. The patterns' own slopes in the supercell are −0.383, −0.190 and −0.034 meV/K, with a standard error of 0.101. The errors from the levels, the size and the amplitudes change between those temperatures by 0.003, 0.129 and 0.163 meV/K, and all four in quadrature give ±0.231 meV/K.

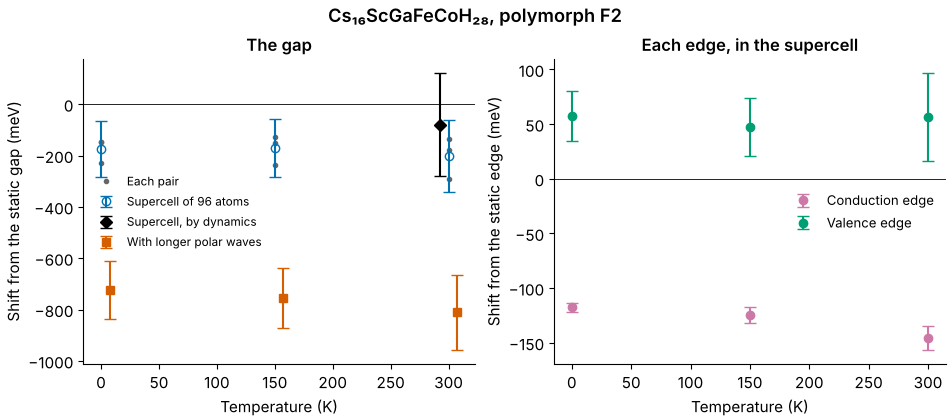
The gap's shift from its value with the atoms at rest, with its error bars (left), and each edge's shift in the main supercell, with its standard error (right). Points of one temperature are set a little apart. The diamond is measured from the potential's own structure at rest.

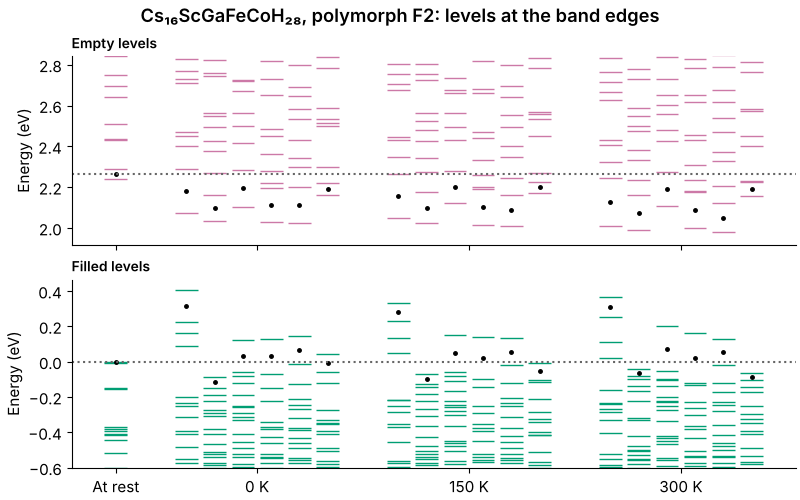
The levels at each band edge's wave vector in the main supercell, at rest and in each displaced arrangement that is used, measured from the highest filled level at rest. Black dots are the means that stand for the edges, and the dotted lines are those at rest.

### Limits

No bar covers the functional's error in the coupling. Self-trapping, spin disorder and spin–orbit coupling are left out. Each edge is followed at one wave vector and in one spin, and another may pass it.

1 of the supercell's 285 modes are imaginary or under 0.25 THz in the potential. They are given no amplitude, so their part of the harmonic shift is missing and no bar covers it.

The phonons are those of the potential's own structure, whose atoms lie up to 0.21 Å from DFT's.

At 300 K DFT's restoring work is over 1.25 times the harmonic one. The amplitudes' error is then one-sided, towards a smaller shift.

The row by dynamics has 8 snapshots of the potential's anharmonic motion, in which DFT's energy above rest is 1.01 times the potential's and atoms lie up to 3.06 Å from their sites. It is measured from the potential's own structure, whose gap is 2.048 eV and on which DFT's root mean square force is 0.18 eV/Å, so its edges need not be the same states. Its bar covers that gap's difference from DFT's structure's, sampling and the choice of levels. It lacks the supercell's zero-point motion, so it can't be set against the row at 0 K.

Fröhlich's coupling constant is 26.9 for holes and 18.6 for electrons, from the masses at the very edges and summed over all polar phonons (thermally averaged masses and one effective phonon, as used for mobility, give other values). The longer polar waves are taken only to lowest order, which no bar covers.

The longer polar waves' part is for a free electron and a free hole, and would be smaller for a bound pair. Its bar is from halving and doubling the masses. They come from a run without a U that started from parallel spins, so this state's own may lie outside that range.

Thermal expansion is left out.

Harmonic motion would pass 25 pm at 600 K, so no harmonic displacements were made above 300 K.

Of the two rows at 300 K the harmonic one is the main result, as it has the zero-point motion, and the one by dynamics is a check on it.

### Wall time and hardware

Phonons by finite displacements in PET-MAD, supercells of 96 and 48 atoms: 200 s of wall time on 16 virtual x86-64 CPUs (AMD EPYC), loading included
VASP, r²SCAN+rVV10+U with spin, self-consistent supercell of 96 atoms: a median of 60 min of wall time each (35 to 109 over 19 runs, to the nearest minute), on 60 virtual x86-64 CPUs of shared hosts
VASP, r²SCAN+rVV10+U with spin, self-consistent supercell of 48 atoms: a median of 9 min of wall time each (5 to 16 over 5 runs, to the nearest minute), on 60 virtual x86-64 CPUs of shared hosts
VASP, r²SCAN+rVV10+U with spin, the cell of 48 atoms on a 3×3×2 mesh: 31 min of wall time on 60 virtual x86-64 CPUs
VASP, r²SCAN+rVV10+U with spin, snapshot of the dynamics in a supercell of 96 atoms: a median of 62 min of wall time each (26 to 92 over 9 runs, to the nearest minute), on 60 virtual x86-64 CPUs of shared hosts
Molecular dynamics in PET-MAD, 96 atoms, 3800 steps: 1069 s of wall time on 16 virtual x86-64 CPUs (AMD EPYC), loading included
